# Simulated properties of In2Ni3Si3, polymorph S33

The nominal charges in In2Ni3Si3 are In +3, Ni +2 and Si -4. A structure search gave the polymorphs and their orderings their names. “The learned potential” is the interatomic potential of that search. PET-MAD and PET-OMat are open learned potentials, and are named wherever they're used. Our DFT code, like VASP, is a plane-wave DFT code. These logs supplement a report on the compound, whose other calculations supply the inputs that aren't derived here.

S33, an ordered state, as partly relaxed in r²SCAN+rVV10 with no U, in fractional coordinates:
Pmc21; a 3.758, b 13.874, c 4.684, α 90.0, β 90.0, γ 90.0
In 2b 0.500 0.076 0.138
In 2a 0.000 0.142 0.619
Si 2b 0.500 0.555 0.184
Si 2a 0.000 0.350 0.223
Si 2b 0.500 0.732 0.436
Ni 2a 0.000 0.661 0.229
Ni 2a 0.000 0.500 0.952
Ni 2b 0.500 0.280 0.422
In has 1 or 3 Si at 2.82–3.42 Å; Ni has 5 or 6 Si at 2.28–2.61 Å; Si–Si contacts of 2.58 Å; Ni–Ni contacts of 2.34 Å.
By those neighbours, the In polyhedra share corners with one another and form chains; the Ni polyhedra share corners, edges and faces with one another and form sheets. All the bonds between cations and anions together form sheets.

A calculation below may use another cell or other axes, or relax the structure again.

## Magnetism of In2Ni3Si3, polymorph S33

These runs look for the magnetic ground state. They fix a Hubbard U, try several fillings of the open shells, and go on to compare spin orders where there are any to compare.

Starting structure, polymorph S33, from a relaxation in r²SCAN+rVV10 that didn't meet its tolerances
atoms  volume (Å³ an atom)
16     15.266

Our DFT code, linear response in r²SCAN+U, polymorph S33, in a first state, with U in = Ni 4.0 eV, cell repeated 2×2×1
Crystal: 64 atoms, lattice volume = 977.003 Å³
Ni (atom 6 and its equivalents): n₀ = 9.0136, χ₀ = -0.3163 eV⁻¹, χ = -0.0728 eV⁻¹, U = 10.575 eV
Ni (atom 8 and its equivalents): n₀ = 9.0051, χ₀ = -0.3124 eV⁻¹, χ = -0.0742 eV⁻¹, U = 10.272 eV
Ni (atom 10 and its equivalents): n₀ = 9.0515, χ₀ = -0.3378 eV⁻¹, χ = -0.0759 eV⁻¹, U = 10.204 eV

Our DFT code, linear response in r²SCAN+U, polymorph S33, in the lowest state of the search below, with U in = Ni 10.35 eV, cell repeated 2×2×1
Crystal: 64 atoms, lattice volume = 977.003 Å³
Ni (atom 6 and its equivalents): n₀ = 9.1915, χ₀ = -0.1980 eV⁻¹, χ = -0.0551 eV⁻¹, U = 13.089 eV
Ni (atom 7 and its equivalents): n₀ = 9.1915, χ₀ = -0.1980 eV⁻¹, χ = -0.0551 eV⁻¹, U = 13.087 eV
Ni (atom 8 and its equivalents): n₀ = 8.7986, χ₀ = -0.1117 eV⁻¹, χ = -0.0556 eV⁻¹, U = 9.053 eV
Ni (atom 9 and its equivalents): n₀ = 8.7986, χ₀ = -0.1117 eV⁻¹, χ = -0.0556 eV⁻¹, U = 9.055 eV
Ni (atom 10 and its equivalents): n₀ = 8.7248, χ₀ = -0.0662 eV⁻¹, χ = -0.0356 eV⁻¹, U = 13.011 eV
Ni (atom 11 and its equivalents): n₀ = 8.7248, χ₀ = -0.0662 eV⁻¹, χ = -0.0356 eV⁻¹, U = 13.016 eV



Occupation-matrix control in r²SCAN+U, polymorph S33, Ni with 8 electrons: 12 of 12 starts converged (the shell has 10 high-spin fillings), and the lowest 10 are listed
start                               above lowest (eV an ion)  gap (eV)  moments (μB)
↑ z2 xz yz x2-y2 xy, ↓ xz x2-y2 xy  0.0000                    0.00      Ni |m| 0.01 to 0.95
↑ z2 xz yz x2-y2 xy, ↓ yz x2-y2 xy  0.0000                    0.00      Ni |m| 0.01 to 0.95
↑ z2 xz yz x2-y2 xy, ↓ z2 xz yz     0.0915                    0.00      Ni |m| 0.00 to 0.01
↑ z2 xz yz x2-y2, ↓ z2 xz yz x2-y2  0.0920                    0.00      Ni |m| 0.00 to 0.00
↑ z2 xz x2-y2 xy, ↓ z2 xz x2-y2 xy  0.0920                    0.00      Ni |m| 0.00 to 0.00
↑ z2 xz yz x2-y2 xy, ↓ z2 x2-y2 xy  0.1178                    0.00      Si |m| 0.06 to 0.11 Ni |m| 0.80 to 0.91
↑ z2 xz yz x2-y2 xy, ↓ z2 xz xy     0.1178                    0.00      Si |m| 0.06 to 0.11 Ni |m| 0.80 to 0.91
↑ z2 xz yz x2-y2 xy, ↓ z2 yz xy     0.1178                    0.00      Si |m| 0.06 to 0.11 Ni |m| 0.80 to 0.91
↑ z2 xz yz x2-y2 xy, ↓ xz yz x2-y2  0.1384                    0.00      Si |m| 0.02 to 0.11 Ni |m| 0.81 to 0.91
↑ z2 xz yz x2-y2 xy, ↓ z2 xz x2-y2  0.1385                    0.00      Si |m| 0.02 to 0.11 Ni |m| 0.81 to 0.91

Our DFT code, U-ramping in r²SCAN+U, polymorph S33 (some columns)
ramp step   1: up U = 0.0000 eV  F+E_penalty+E_count = -61358.31736910 eV  (n_scf = 32, accepted)
ramp step   2: up U = 0.2500 eV  F+E_penalty+E_count = -61357.60157664 eV  (n_scf = 13, accepted)
ramp step   3: up U = 0.5000 eV  F+E_penalty+E_count = -61356.89010646 eV  (n_scf = 13, accepted)
ramp step   4: up U = 1.0000 eV  F+E_penalty+E_count = -61355.48011124 eV  (n_scf = 13, accepted)
ramp step   5: up U = 1.5000 eV  F+E_penalty+E_count = -61354.08733294 eV  (n_scf = 14, accepted)
ramp step   6: up U = 2.2500 eV  F+E_penalty+E_count = -61352.03030814 eV  (n_scf = 14, accepted)
ramp step   7: up U = 3.0000 eV  F+E_penalty+E_count = -61350.01162160 eV  (n_scf = 14, accepted)
ramp step   8: up U = 3.7500 eV  F+E_penalty+E_count = -61348.03096613 eV  (n_scf = 22, accepted)
ramp step   9: up U = 4.5000 eV  F+E_penalty+E_count = -61346.08799717 eV  (n_scf = 18, accepted)
ramp step  10: up U = 5.2500 eV  F+E_penalty+E_count = -61344.18234609 eV  (n_scf = 18, accepted)
ramp step  11: up U = 6.0000 eV  F+E_penalty+E_count = -61342.31363047 eV  (n_scf = 14, accepted)
ramp step  12: up U = 6.7500 eV  F+E_penalty+E_count = -61340.48146042 eV  (n_scf = 17, accepted)
ramp step  13: up U = 7.5000 eV  F+E_penalty+E_count = -61338.68544144 eV  (n_scf = 14, accepted)
ramp step  14: up U = 8.2500 eV  F+E_penalty+E_count = -61336.92517509 eV  (n_scf = 17, accepted)
(the later steps, up to the full U, are left out; the next table has where the ramp ended)

The routes to the ground state at that U, polymorph S33. Each is named for its start, which the run is free to leave. The fillings tried have the nominal charge's count of electrons, or one within an electron of it. Where none of them beat the state that the search began with, an element's lowest filling is that state's
route                          E (eV)        gap (eV)  moments (μB)
lowest of all                  -61332.73107  0.0       Ni -0.01,-0.01,+0.81,+0.81,+0.95,+0.95
each element's lowest filling  -61332.73107  0.0       Ni -0.01,-0.01,+0.81,+0.81,+0.95,+0.95
Our code's search              -61332.18184  0.0       Ni +0.00,+0.00,+0.01,+0.01,+0.01,+0.01
U-ramping                      -61332.17928  0.0       Ni +0.00,+0.00,-0.00,-0.00,-0.00,-0.00

Unlike fillings after relaxation of the cell and atoms in r²SCAN+U+D4, polymorph S33. The spin orders are calculated on filling 1
state      atoms  volume (Å³ an atom)  space group  E (eV)        gap (eV)  moments (μB)
filling 1  16     16.605               P1           -61336.89427  0.0       Ni -0.03,-0.01,+0.93,+0.93,+0.98,+0.97
filling 2  16     14.957               P1           -61334.49961  0.0       Ni -0.00,-0.00,-0.00,-0.00,-0.00,-0.00

The same in HSE06+D4, polymorph S33
state      E (eV)        gap (eV)  moments (μB)
filling 1  -61260.82324  0.0       Ni +0.10,+0.09,+0.01,+0.06,+0.11,+0.12
filling 2  -61262.81808  0.0       Ni +0.00,+0.00,+0.00,+0.00,+0.00,+0.00

The primitive cell to which the supercells and wavevectors below refer, and its spins, polymorph S33
a =  -3.8949   0.0011   0.0009  (Å; length 3.895)
b =   0.0011   0.2393  -4.7527  (Å; length 4.759)
c =   0.0042 -14.3887   0.7088  (Å; length 14.406)
element  fractional position   moment (μB)
Ni       0.9978 0.9520 0.4960  +0.93
Ni       0.9978 0.4547 0.5025  +0.93
Ni       0.5010 0.5049 0.7412  +0.98
Ni       0.4980 0.8667 0.2598  +0.97

The order that is called the lowest from here on, polymorph S33
ududdudu in 101/010/002
By total energy a primitive cell, a run in another supercell lies below it, because the two supercells' parallel starts differ by more than its lead over that run. That can come from their k-meshes, or from a parallel start trapped in a higher state, which would flatter its supercell's orders, so this order may not be the lowest.

Orders of polymorph S33 that are left out of that ranking and of the fit
supercell    spins         above parallel (meV a primitive cell)  why
100/010/001  udud          65.640                                 A shell's filling changed, in it or in its cell's parallel start.
100/010/001  uddu          77.577                                 A shell's filling changed, in it or in its cell's parallel start.
100/010/001  uduu          67.383                                 A shell's filling changed, in it or in its cell's parallel start.
100/010/001  uddd          76.240                                 A shell's filling changed, in it or in its cell's parallel start.
101/010/002  uuuudddd      55.357                                 A shell's filling changed, in it or in its cell's parallel start.
101/010/002  uududdud      54.553                                 A shell's filling changed, in it or in its cell's parallel start.
100/012/003  uuduudddduud  70.782                                 A shell's filling changed, in it or in its cell's parallel start.
100/012/003  uuududdududd  78.765                                 A shell's filling changed, in it or in its cell's parallel start.
300/010/001  uuuddduddudu  56.058                                 A shell's filling changed, in it or in its cell's parallel start.
110/030/001  uududuududud  66.327                                 A shell's filling changed, in it or in its cell's parallel start.
110/030/001  uuuudduuuddd  64.511                                 A shell's filling changed, in it or in its cell's parallel start.
300/010/001  uuuudduududd  58.709                                 A shell's filling changed, in it or in its cell's parallel start.
300/010/001  uuududduddud  59.428                                 A shell's filling changed, in it or in its cell's parallel start.
101/010/002  uuuddddu      54.032                                 A shell's filling changed, in it or in its cell's parallel start.
300/010/001  uuuuuddddduu  58.596                                 A shell's filling changed, in it or in its cell's parallel start.
110/030/001  uuudduduuddu  64.753                                 A shell's filling changed, in it or in its cell's parallel start.
100/010/002  ududdudu      75.927                                 A shell's filling changed, in it or in its cell's parallel start.
100/010/002  udduduud      81.437                                 A shell's filling changed, in it or in its cell's parallel start.
100/010/002  udddduuu      78.302                                 A shell's filling changed, in it or in its cell's parallel start.
100/010/002  uduududd      79.311                                 A shell's filling changed, in it or in its cell's parallel start.

The lowest order after its own relaxation in r²SCAN+U+D4, polymorph S33. A supercell has its own k-mesh, so this energy doesn't compare with the primitive cell's
state         atoms  volume (Å³ an atom)  space group  E (eV)         gap (eV)  moments (μB)
lowest order  32     16.667               P1           -122673.95783  0.0       Ni |m| 0.05 to 0.98



Our DFT code, the lowest of the runs with spin–orbit coupling, polymorph S33. Fully relativistic potentials give this energy a zero of its own.
r²SCAN+U gives a shell that isn't half full too little orbital moment, in an f shell by several times, so its orbital and total moments here are unreliable
Magnetization: |M| = 0.0000 μB,  M = (-0.0000, +0.0000, -0.0000) μB
E sigma→0 (E₀):  -122563.424445 eV
--- Hubbard shell moments (per corrected site; Tr N in electrons; μ in μ_B) ---
  shell 0 (Ni): Tr N=9.1842  μ_S=(+0.0000, +0.0000, -0.0000)  μ_L=(-0.0000, +0.0000, +0.0000)  μ=(+0.0000, +0.0000, -0.0000)
  shell 1 (Ni): Tr N=9.1771  μ_S=(+0.0000, +0.0000, -0.0000)  μ_L=(+0.0000, +0.0000, +0.0000)  μ=(+0.0000, +0.0000, +0.0000)
  shell 2 (Ni): Tr N=9.1879  μ_S=(-0.0000, -0.0000, +0.0000)  μ_L=(-0.0000, -0.0000, +0.0000)  μ=(-0.0000, -0.0000, +0.0000)
  shell 3 (Ni): Tr N=9.1982  μ_S=(-0.0000, -0.0000, -0.0000)  μ_L=(-0.0000, -0.0000, -0.0000)  μ=(-0.0000, -0.0000, -0.0000)
  shell 4 (Ni): Tr N=9.2484  μ_S=(-0.0000, -0.0000, -0.0000)  μ_L=(-0.0000, -0.0000, +0.0000)  μ=(-0.0000, -0.0000, +0.0000)
  (the other shells' lines are left out)

On the structure relaxed in HSE06+D4, polymorph S33 (32 atoms, P1, 14.845 Å³ an atom). The gaps are between the points of a coarse k-mesh, and so are upper limits
method and order        E (eV)         gap (eV)  net moment (μB)  moments (μB)
HSE06+D4, lowest order  -122524.85898  0.0       0.0              Ni |m| 0.00 to 0.00
runs in which some moments turned over or changed size, to under a third, and which so ended in another state than they started in: that relaxation

Our DFT code, HSE06+D4, polymorph S33: the lowest order once more, with slower mixing, since none of the final hybrid runs ended in it. It is on the structure that r²SCAN+U+D4 relaxed, at 500 eV and on a 3×2×1 k-mesh
Crystal: 32 atoms, lattice volume = 533.353 Å³
Magnetization: 0.0000 μB (184.0000 up, 184.0000 down)
Absolute magnetization: 0.0016 μB (∫|ρ↑−ρ↓|, with the PAW one-centre terms)
E sigma→0 (E₀):  -122520.634854 eV
gap on that mesh (eV): 0.000
element  moment in r²SCAN+U (μB)  in HSE06 (μB)
Ni       +0.94                    +0.00
Ni       -0.95                    -0.00
Ni       +0.97                    +0.00
Ni       -0.98                    +0.00
Ni       -0.94                    -0.00
Ni       +0.95                    +0.00
Ni       -0.97                    -0.00
Ni       +0.98                    +0.00
runs in which some moments turned over or changed size, to under a third, and which so ended in another state than they started in: this one

### Limits

An order is the lowest only among the collinear ones that were tried, and on the one state of the open shells that they started from. Any temperature is for classical spins with fitted couplings. For an open f shell that isn't half filled, those leave out the shell's large anisotropy, and the temperature is no prediction.

## Charges and bonding of In2Ni3Si3 in polymorph S33

It is one ordered structure, in space group Pmc21.

Bader's analysis divides space at the surfaces across which the electron density has no gradient, so that each nucleus has a basin. The basins were found in the density of all electrons, rebuilt from the projector-augmented waves, with the weights of Yu and Trinkle in critic2. The smooth valence density was then added up in them, since a grid can't resolve the cusps at the nuclei.

The cell has 16 atoms, and these vectors in Å, which fix the axes x, y and z and all fractional coordinates: a₁ = (-3.7582, 0.0000, 0.0000); a₂ = (0.0000, 0.0000, -4.6844); a₃ = (0.0000, -13.8742, 0.0000). The density is that of r²SCAN+rVV10 in VASP at 600 eV, on a 9×7×3 mesh of k-points, and is tabulated on a grid of 64×80×240 points.

```
       N       E                     dE             d eps       ncg     rms          rms(c)
DAV:   1    -0.243444512446E+03   -0.24344E+03   -0.58725E+01 17280   0.258E+02    0.220E+01
DAV:   2    -0.276316597022E+03   -0.32872E+02   -0.21398E+02 13816   0.671E+02    0.771E+01
DAV:   3    -0.230819190018E+03    0.45497E+02   -0.19598E+02 14912   0.420E+02    0.359E+01
DAV:   4    -0.223591338571E+03    0.72279E+01   -0.43800E+01 15292   0.236E+02    0.173E+01
DAV:   5    -0.221194361248E+03    0.23970E+01   -0.96978E+00 14472   0.155E+02    0.113E+01
DAV:   6    -0.220621287122E+03    0.57307E+00   -0.40593E+00 15384   0.695E+01    0.789E+00
DAV:   7    -0.220052714396E+03    0.56857E+00   -0.19925E+00 16312   0.505E+01    0.371E+00
DAV:   8    -0.219965221505E+03    0.87493E-01   -0.96900E-01 16480   0.392E+01    0.159E+00
DAV:   9    -0.219966251077E+03   -0.10296E-02   -0.27904E-01 15752   0.173E+01    0.735E-01
DAV:  10    -0.219977265513E+03   -0.11014E-01   -0.14423E-01 16072   0.110E+01    0.952E-01
DAV:  11    -0.219969264206E+03    0.80013E-02   -0.41700E-02 16432   0.870E+00    0.205E-01
DAV:  12    -0.219971146993E+03   -0.18828E-02   -0.14578E-02 16920   0.296E+00    0.343E-01
DAV:  13    -0.219969974512E+03    0.11725E-02   -0.34516E-03 15304   0.298E+00    0.107E-01
DAV:  14    -0.219969926667E+03    0.47845E-04   -0.20857E-03 16160   0.148E+00    0.797E-02
DAV:  15    -0.219969913027E+03    0.13639E-04   -0.44355E-04 14888   0.809E-01    0.241E-02
DAV:  16    -0.219969924838E+03   -0.11811E-04   -0.85860E-05 13392   0.197E-01    0.825E-03
DAV:  17    -0.219969925089E+03   -0.25140E-06   -0.63907E-06  6904   0.756E-02
   1 F= -.21996993E+03 E0= -.21995992E+03  d E =-.200077E-01
```

This is critic2's table, with the atoms in order of atomic number. Volumes are in bohr³, each of 0.14818 Å³. The last column has the valence electrons in each basin, and the columns cp, ncp and mult, which label the sites, aren't used. Nor are Pop and Lap, the sums of the whole density and its Laplacian, which the cusps spoil.

```
* Integrated atomic properties
# Integrable properties 1 to 4
# Id   cp   ncp   Name  Z   mult     Volume            Pop             Lap          electrons
  1    1    1      Si   14  --   8.10238056E+01  1.37173659E+01  1.62463996E-01  3.49239842E+00
  2    2    1      Si   14  --   8.10238056E+01  1.37173659E+01  1.62463996E-01  3.49239842E+00
  3    3    2      Si   14  --   8.22635198E+01  1.40764497E+01  5.33502895E-01  3.45225100E+00
  4    4    2      Si   14  --   8.22635198E+01  1.40764497E+01  5.33502895E-01  3.45225100E+00
  5    5    3      Si   14  --   9.77927763E+01  1.41243708E+01  9.37057184E-01  3.86214133E+00
  6    6    3      Si   14  --   9.77927763E+01  1.41243708E+01  9.37057184E-01  3.86214133E+00
  7    7    4      Ni   28  --   7.77273510E+01  2.79703680E+01  3.89429821E-01  1.85494298E+01
  8    8    4      Ni   28  --   7.77273510E+01  2.79703680E+01  3.89429821E-01  1.85494298E+01
  9    9    5      Ni   28  --   7.66503238E+01  3.47976796E+01 -8.60669301E-01  1.84754670E+01
  10   10   5      Ni   28  --   7.66503238E+01  3.47976796E+01 -8.60669301E-01  1.84754670E+01
  11   11   6      Ni   28  --   9.00723008E+01  3.19634433E+01 -1.51926597E+00  1.85223374E+01
  12   12   6      Ni   28  --   9.00723008E+01  3.19634433E+01 -1.51926597E+00  1.85223374E+01
  13   13   7      In   49  --   1.66137088E+02  5.02937774E+01  2.54460769E-01  1.28823615E+01
  14   14   8      In   49  --   1.52475746E+02  4.72990929E+01  1.03020611E-01  1.27636096E+01
  15   15   8      In   49  --   1.52475746E+02  4.72990929E+01  1.03020612E-01  1.27636096E+01
  16   16   7      In   49  --   1.66137088E+02  5.02937774E+01  2.54460769E-01  1.28823615E+01
------------------------------------------------------------------------------------------------
  Sum                            1.64828582E+03  4.68485095E+02 -3.43903794E-11  1.83999992E+02
```

critic2 took 2.5 s, reading the grids included, with 16 threads (Intel(R) Xeon(R) Processor).

The basins hold 184.000 of the cell's 184 valence electrons, and fill 244.25 of its 244.25 Å³. An atom's charge is the valence count that the calculation gives it, less the electrons N in its basin. Its radius is that of a sphere of the basin's volume.

| Site | Atoms | Fractional position | Valence | N | Charge (e) | Volume (Å³) | Radius (Å) |
| --- | --- | --- | --- | --- | --- | --- | --- |
| In1 | 2 | 0.500 0.138 0.924 | 13 | 12.882 | +0.118 | 24.62 | 1.80 |
| In2 | 2 | 0.000 0.619 0.858 | 13 | 12.764 | +0.236 | 22.59 | 1.75 |
| Si1 | 2 | 0.500 0.184 0.445 | 4 | 3.492 | +0.508 | 12.01 | 1.42 |
| Si2 | 2 | 0.000 0.223 0.650 | 4 | 3.452 | +0.548 | 12.19 | 1.43 |
| Si3 | 2 | 0.500 0.436 0.268 | 4 | 3.862 | +0.138 | 14.49 | 1.51 |
| Ni1 | 2 | 0.000 0.229 0.339 | 18 | 18.549 | -0.549 | 11.52 | 1.40 |
| Ni2 | 2 | 0.000 0.952 0.500 | 18 | 18.476 | -0.476 | 11.36 | 1.39 |
| Ni3 | 2 | 0.500 0.422 0.720 | 18 | 18.522 | -0.522 | 13.35 | 1.47 |

For an error bar the charges were found again in r²SCAN with lighter settings: 500 eV, a 6×5×2 mesh, a grid of 54×72×192 points and no rVV10.

```
* Integrated atomic properties
# Integrable properties 1 to 4
# Id   cp   ncp   Name  Z   mult     Volume            Pop             Lap          electrons
  1    1    1      Si   14  --   8.14945230E+01  1.33559804E+01 -2.10981553E-02  3.52337476E+00
  2    2    1      Si   14  --   8.14945230E+01  1.33559804E+01 -2.10981553E-02  3.52337476E+00
  3    3    2      Si   14  --   8.34830606E+01  1.43517733E+01 -1.57541339E-01  3.50257504E+00
  4    4    2      Si   14  --   8.34830606E+01  1.43517733E+01 -1.57541339E-01  3.50257504E+00
  5    5    3      Si   14  --   9.85353299E+01  1.36748018E+01 -1.62817893E-03  3.89544289E+00
  6    6    3      Si   14  --   9.85353299E+01  1.36748018E+01 -1.62817894E-03  3.89544289E+00
  7    7    4      Ni   28  --   7.69285291E+01  2.82838231E+01  2.21281977E-01  1.85080098E+01
  8    8    4      Ni   28  --   7.69285291E+01  2.82838231E+01  2.21281977E-01  1.85080098E+01
  9    9    5      Ni   28  --   7.60257697E+01  2.84116714E+01  1.98645560E-01  1.84423192E+01
  10   10   5      Ni   28  --   7.60257697E+01  2.84116714E+01  1.98645560E-01  1.84423192E+01
  11   11   6      Ni   28  --   8.96906973E+01  2.75425207E+01  2.63469878E-01  1.84953863E+01
  12   12   6      Ni   28  --   8.96906973E+01  2.75425207E+01  2.63469878E-01  1.84953863E+01
  13   13   7      In   49  --   1.65727036E+02  4.79607394E+01 -2.00533656E-02  1.28726154E+01
  14   14   8      In   49  --   1.52257966E+02  4.70523108E+01 -4.83076376E-01  1.27602767E+01
  15   15   8      In   49  --   1.52257966E+02  4.70523108E+01 -4.83076376E-01  1.27602767E+01
  16   16   7      In   49  --   1.65727036E+02  4.79607394E+01 -2.00533657E-02  1.28726154E+01
------------------------------------------------------------------------------------------------
  Sum                            1.64828582E+03  4.41267242E+02 -1.08657354E-11  1.84000000E+02
```

critic2 took 2.4 s, reading the grids included, with 16 threads (AMD EPYC).

The error bar is the size of the change in each element's mean. It covers the settings, but neither the functional nor the choice of how to divide space.

| Element | First run (e) | Lighter settings (e) | ± |
| --- | --- | --- | --- |
| In | +0.177 | +0.184 | 0.007 |
| Si | +0.398 | +0.360 | 0.038 |
| Ni | -0.516 | -0.482 | 0.034 |

Hirshfeld's rule divides space otherwise. It shares the density at each point among the atoms in proportion to their free, neutral densities, and usually gives smaller charges. Here it was applied to the smooth valence density of the first run.

```
* Integrated atomic properties
# Integrable properties 1 to 4
# Id   cp   ncp   Name  Z   mult     Volume            Pop             Lap          electrons
  1    1    1      Si   14  --   8.52034668E+01  1.40594135E+01  2.12752455E+00  3.90326398E+00
  2    2    1      Si   14  --   8.52034668E+01  1.40594135E+01  2.12752455E+00  3.90326398E+00
  3    3    2      Si   14  --   8.88653934E+01  1.44930270E+01  2.02477828E+00  3.93399416E+00
  4    4    2      Si   14  --   8.88653934E+01  1.44930270E+01  2.02477828E+00  3.93399416E+00
  5    5    3      Si   14  --   9.67338830E+01  1.42184014E+01  1.54737037E+00  4.00205357E+00
  6    6    3      Si   14  --   9.67338830E+01  1.42184014E+01  1.54737037E+00  4.00205357E+00
  7    7    4      Ni   28  --   7.35432797E+01  2.75872854E+01 -1.83640864E+00  1.80987266E+01
  8    8    4      Ni   28  --   7.35432797E+01  2.75872854E+01 -1.83640864E+00  1.80987266E+01
  9    9    5      Ni   28  --   7.27183272E+01  3.44740858E+01 -2.07259289E+00  1.80874975E+01
  10   10   5      Ni   28  --   7.27183272E+01  3.44740858E+01 -2.07259289E+00  1.80874975E+01
  11   11   6      Ni   28  --   8.46066326E+01  3.16351293E+01 -1.78104742E+00  1.81329974E+01
  12   12   6      Ni   28  --   8.46066326E+01  3.16351293E+01 -1.78104742E+00  1.81329974E+01
  13   13   7      In   49  --   1.68470295E+02  5.03563584E+01 -3.39684591E-02  1.29466087E+01
  14   14   8      In   49  --   1.54001634E+02  4.74188469E+01  2.43442055E-02  1.28948540E+01
  15   15   8      In   49  --   1.54001634E+02  4.74188469E+01  2.43442055E-02  1.28948540E+01
  16   16   7      In   49  --   1.68470295E+02  5.03563584E+01 -3.39684582E-02  1.29466087E+01
------------------------------------------------------------------------------------------------
  Sum                            1.64828582E+03  4.68485095E+02 -6.94724264E-10  1.83999992E+02
```

critic2 took 12.2 s, reading the grids included, with 16 threads (Intel(R) Xeon(R) Processor).

| Element | Valence | Mean N | Hirshfeld charge (e) | Bader charge (e) |
| --- | --- | --- | --- | --- |
| In | 13 | 12.921 | +0.079 | +0.177 |
| Si | 4 | 3.946 | +0.054 | +0.398 |
| Ni | 18 | 18.106 | -0.106 | -0.516 |

The nominal charges are oxidation states that were assumed with the composition, and not calculated, so they need not be this structure's. Against them the mean Bader charges are In +0.18 for +3 (6%), Si +0.40 for -4 (the opposite sign) and Ni -0.52 for +2 (the opposite sign).

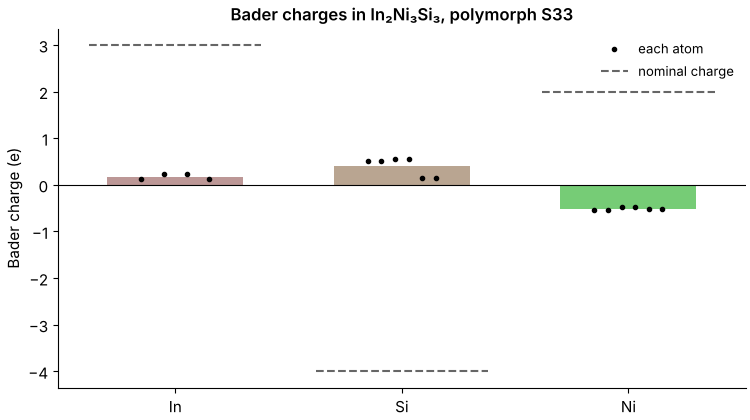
The Bader charge of each atom (dots) and each element's mean (bars), with the assumed nominal charges (dashed).

Neighbours are pairs with no third atom in the sphere that they span, and within 1.2 times either atom's nearest distance, with each distance scaled by the two covalent radii. A contact with under a fifth of the density of the densest one between the same elements is left out, as is one whose line dips twice. Along each pair's straight line the density of all electrons was interpolated, and its least value found. That lies close to the bond critical point of an unbent bond. It is low where closed shells touch, and higher where electrons are shared. Its place divides the distance into two radii.

| Pair | Distance (Å) | In the cell | Least density (e/Å³) | First radius (Å) | Second radius (Å) |
| --- | --- | --- | --- | --- | --- |
| Si3–Ni3 | 2.284 | 2 | 0.508 | 1.10 | 1.19 |
| Si1–Ni2 | 2.301 | 4 | 0.483 | 1.08 | 1.22 |
| Si2–Ni3 | 2.316 | 4 | 0.488 | 1.09 | 1.23 |
| Si2–Ni1 | 2.319 | 2 | 0.476 | 1.09 | 1.23 |
| Si3–Ni1 | 2.335 | 4 | 0.466 | 1.10 | 1.24 |
| Si2–Ni2 | 2.344 | 2 | 0.454 | 1.13 | 1.22 |
| Si2–Ni1 | 2.375 | 2 | 0.414 | 1.16 | 1.21 |
| Si1–Ni2 | 2.383 | 4 | 0.433 | 1.17 | 1.22 |
| Si1–Ni1 | 2.396 | 4 | 0.413 | 1.15 | 1.25 |
| Si3–Ni3 | 2.411 | 2 | 0.401 | 1.21 | 1.21 |
| Si2–Ni2 | 2.436 | 2 | 0.405 | 1.22 | 1.22 |
| Si1–Ni3 | 2.606 | 2 | 0.301 | 1.28 | 1.33 |
| Si2–Si3 | 2.576 | 4 | 0.381 | 1.29 | 1.29 |
| Ni2–Ni2 | 2.342 | 2 | 0.422 | 1.17 | 1.17 |
| Ni1–Ni2 | 2.462 | 2 | 0.348 | 1.23 | 1.23 |
| Ni1–Ni3 | 2.505 | 4 | 0.334 | 1.25 | 1.25 |
| Ni1–Ni2 | 2.583 | 2 | 0.308 | 1.27 | 1.32 |
| In1–Si3 | 2.821 | 2 | 0.270 | 1.41 | 1.41 |
| In2–Si3 | 2.960 | 4 | 0.218 | 1.45 | 1.51 |
| In2–Ni1 | 2.777 | 2 | 0.240 | 1.39 | 1.39 |
| In2–Ni3 | 2.827 | 4 | 0.218 | 1.44 | 1.39 |
| In1–Ni3 | 3.119 | 2 | 0.163 | 1.59 | 1.53 |
| In1–In2 | 3.073 | 4 | 0.192 | 1.54 | 1.54 |
| In1–In1 | 3.156 | 2 | 0.176 | 1.58 | 1.58 |
| In1–In2 | 3.208 | 4 | 0.162 | 1.60 | 1.60 |
| In1–In2 | 3.571 | 4 | 0.097 | 1.79 | 1.79 |

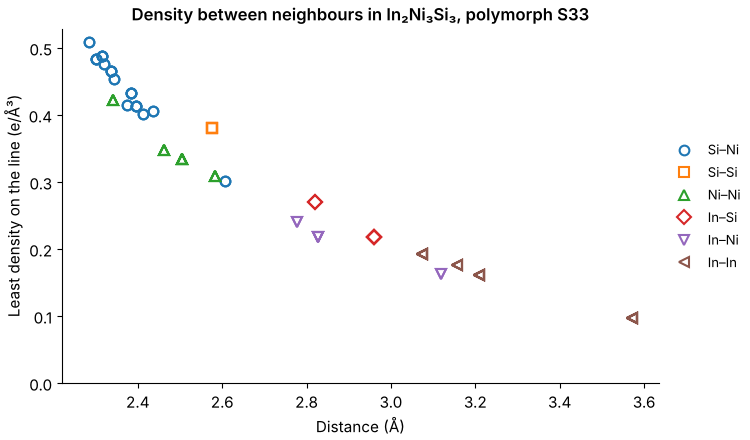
The least electron density on the straight line between each pair of neighbours, against their distance.

This is the density in e/Å³ along the densest contact of each pair of elements, against the share of the way from the first atom to the second.

| Share | Si–Ni, 2.28 Å | Si–Si, 2.58 Å | Ni–Ni, 2.34 Å | In–Si, 2.82 Å | In–Ni, 2.78 Å | In–In, 3.07 Å |
| --- | --- | --- | --- | --- | --- | --- |
| 0.15 | 11.8 | 7.05 | 24.8 | 18.5 | 19.1 | 15.3 |
| 0.20 | 3.15 | 1.68 | 10.3 | 8.06 | 8.57 | 5.67 |
| 0.25 | 1.08 | 0.655 | 4.01 | 3 | 3.24 | 1.96 |
| 0.30 | 0.642 | 0.476 | 1.72 | 1.2 | 1.29 | 0.784 |
| 0.35 | 0.553 | 0.431 | 0.882 | 0.588 | 0.604 | 0.398 |
| 0.40 | 0.527 | 0.404 | 0.571 | 0.368 | 0.357 | 0.257 |
| 0.45 | 0.511 | 0.387 | 0.453 | 0.29 | 0.265 | 0.205 |
| 0.50 | 0.511 | 0.381 | 0.422 | 0.27 | 0.24 | 0.192 |
| 0.55 | 0.55 | 0.389 | 0.453 | 0.281 | 0.254 | 0.21 |
| 0.60 | 0.678 | 0.408 | 0.571 | 0.313 | 0.306 | 0.267 |
| 0.65 | 1.03 | 0.438 | 0.884 | 0.359 | 0.443 | 0.41 |
| 0.70 | 1.96 | 0.483 | 1.72 | 0.415 | 0.8 | 0.795 |
| 0.75 | 4.49 | 0.661 | 4.01 | 0.519 | 1.84 | 1.96 |
| 0.80 | 11.2 | 1.68 | 10.3 | 1.07 | 5.18 | 5.67 |
| 0.85 | 26.1 | 7.05 | 24.8 | 4.58 | 15.7 | 15.3 |

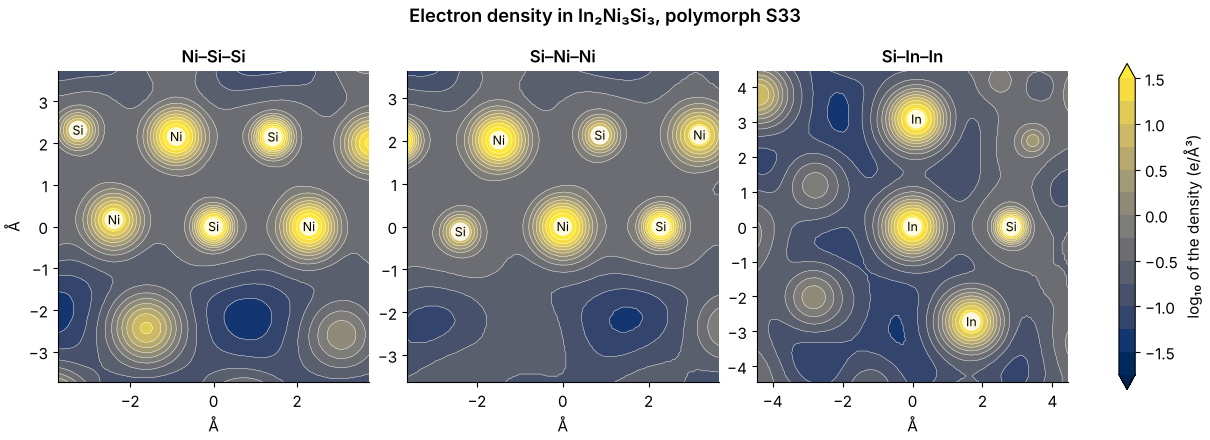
The density of all electrons in planes through Ni–Si–Si, Si–Ni–Ni and Si–In–In, with contours a quarter of a decade apart. Atoms within 0.35 Å of a plane are labelled.

The electron localisation function, ELF, is near 1 where electrons pair, 0.5 in a uniform gas, and near 0 between closed shells. It was found from the smooth valence orbitals on a grid of 24×28×84 points, so it is only qualitative near a nucleus, and means nothing inside the cores. These are its values along the same lines.

| Share | Si–Ni | Si–Si | Ni–Ni | In–Si | In–Ni | In–In |
| --- | --- | --- | --- | --- | --- | --- |
| 0.25 | 0.60 | 0.53 | 0.36 | 0.19 | 0.18 | 0.24 |
| 0.30 | 0.72 | 0.64 | 0.25 | 0.26 | 0.24 | 0.27 |
| 0.35 | 0.76 | 0.69 | 0.18 | 0.24 | 0.22 | 0.23 |
| 0.40 | 0.75 | 0.70 | 0.18 | 0.23 | 0.18 | 0.25 |
| 0.45 | 0.67 | 0.70 | 0.23 | 0.33 | 0.20 | 0.33 |
| 0.50 | 0.52 | 0.69 | 0.26 | 0.49 | 0.24 | 0.37 |
| 0.55 | 0.33 | 0.70 | 0.23 | 0.63 | 0.24 | 0.36 |
| 0.60 | 0.22 | 0.71 | 0.18 | 0.73 | 0.21 | 0.29 |
| 0.65 | 0.21 | 0.69 | 0.19 | 0.78 | 0.18 | 0.25 |
| 0.70 | 0.27 | 0.64 | 0.25 | 0.78 | 0.20 | 0.28 |
| 0.75 | 0.38 | 0.53 | 0.36 | 0.71 | 0.28 | 0.24 |

| Pair | Mean ELF where the density is least |
| --- | --- |
| Si–Ni | 0.55 |
| Si–Si | 0.69 |
| Ni–Ni | 0.25 |
| In–Si | 0.40 |
| In–Ni | 0.25 |
| In–In | 0.32 |

Only the outer shell of Si counts in this ELF, which raises it beside that element even where a bond is ionic. A high value there doesn't show covalent bonding.

Its maxima above 0.6 that lie over 0.45 Å from every nucleus mark bonding pairs, lone pairs, or the closed outer shell of an anion or a cation. One this close to a heavy atom can lie inside its core. In a void with almost no density the function is unreliable. Those over 0.5 Å beyond the nearest atom's covalent radius aren't listed. This is the highest beside each site.

| Nearest site | ELF | Fractional position | Distance (Å) | Next nearest | Its distance (Å) |
| --- | --- | --- | --- | --- | --- |
| Si3 | 0.79 | 0.500 0.500 0.202 | 0.96 | In1 | 1.87 |
| Si2 | 0.79 | 0.000 0.714 0.417 | 0.93 | Ni2 | 1.61 |
| Si1 | 0.74 | 0.667 0.107 0.476 | 0.84 | Ni2 | 1.49 |

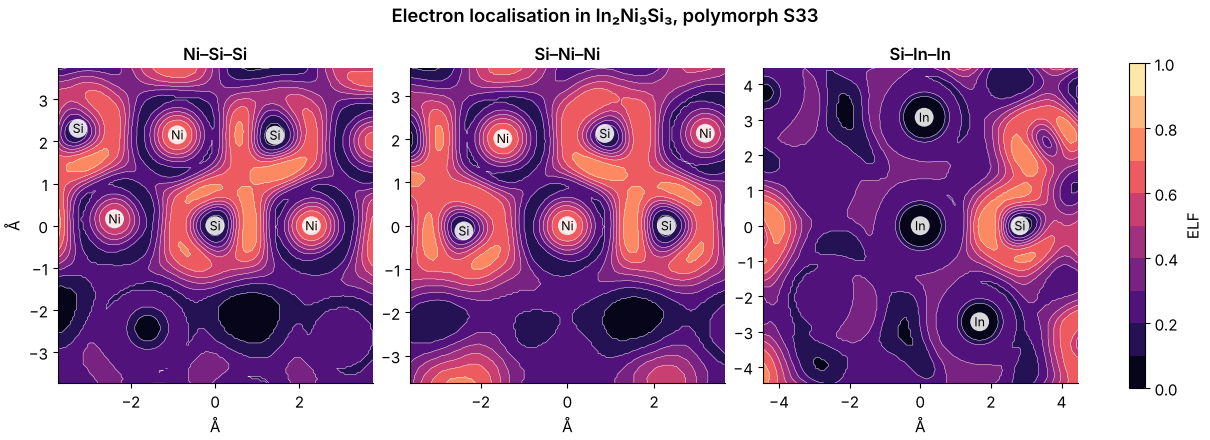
The electron localisation function of the valence electrons in planes through Ni–Si–Si, Si–Ni–Ni and Si–In–In. Atoms within 0.35 Å of a plane are labelled, and values inside their cores mean nothing. Any specks or ragged edges where the density is low are numerical noise.

VASP averages an electron's electrostatic energy in the smooth density over a small sphere round each nucleus. Between atoms of one element, a lower energy tends to bind the core electrons more tightly. It isn't a core level, which also feels exchange and correlation, and the true shape of the atom's own shells inside its sphere. So calculated core levels can split by more or less. These are VASP's values in eV, with the atoms in order of atomic number.

```
 average (electrostatic) potential at core
       1 -84.8955       2 -84.8955       3 -84.7129       4 -84.7129       5 -84.7600
       6 -84.7600       7 -85.9054       8 -85.9054       9 -85.7900      10 -85.7900
      11 -85.5623      12 -85.5623      13 -76.1704      14 -76.0777      15 -76.0777
      16 -76.1704
```

| Site | Energy at the core (eV) | Below the element's mean (eV) | Madelung potential of the Bader charges (V) | Of the nominal charges (V) |
| --- | --- | --- | --- | --- |
| In1 | -76.170 | +0.05 | +2.65 | +59.38 |
| In2 | -76.078 | -0.05 | +0.01 | +35.49 |
| Si1 | -84.895 | +0.11 | -8.34 | -46.99 |
| Si2 | -84.713 | -0.08 | -7.95 | -21.52 |
| Si3 | -84.760 | -0.03 | -2.57 | +17.70 |
| Ni1 | -85.905 | +0.15 | +2.48 | -74.58 |
| Ni2 | -85.790 | +0.04 | +1.45 | -110.83 |
| Ni3 | -85.562 | -0.19 | +3.42 | -42.71 |

The Madelung potentials are Ewald sums over point charges at the other nuclei. A higher one binds electrons more tightly, but it leaves out the atom's own charge and the shapes of its neighbours, so it need not follow small shifts. Their energy, E = ½ Σ qV, is -0.78 eV per atom with the Bader charges and 1.98 with the nominal ones.

## Vibrations at the zone centre, in DFT: polymorph S33 of In2Ni3Si3

### The relaxed cell

Frequencies are curvatures of the energy at its minimum, and a low one moves a lot with a small error in the structure. So the cell and the atoms were relaxed again with the settings that give the forces: r²SCAN+rVV10 in our DFT code, with projector-augmented waves up to 500 eV and a mesh of 9×8×3 k-points through Γ. All the runs here are without spin polarisation or spin–orbit coupling, so what follows holds for the unpolarised crystal only. Our DFT code's steps follow, between which the energy can also shift slightly as the basis follows the cell. The aim was forces under 0.004 eV/Å and stresses under 0.01 GPa.

| Step | Energy above the lowest (meV/atom) | Largest force component (eV/Å) | Pressure (GPa) |
| --- | --- | --- | --- |
| 1 | 0.061 | 0.0242 | 0.007 |
| 2 | 0.013 | 0.0164 | -0.005 |
| 3 | 0.002 | 0.0057 | -0.013 |
| 4 | 0.000 | 0.0010 | -0.003 |

The volume went from 15.266 to 15.256 Å³ per atom. The total energy at rest is -3833.8685 eV per atom, which compares only with runs of the same build and settings. The space group is Pmc2_1 and the point group mm2. The primitive cell that it returned, averaged over that symmetry, has these vectors, as rows in Å. They fix the Cartesian axes x, y and z of every tensor below:

```
 -3.7572    0.0000    0.0000
  0.0000    0.0000   -4.6797
  0.0000  -13.8825    0.0000
```

The conventional cell, to whose axes a, b and c the modes' labels refer, is:

```
-3.7572   0.0000   0.0000
 0.0000  13.8825   0.0000
 0.0000   0.0000  -4.6797
```

| Atom | Fractional coordinates in the primitive cell |
| --- | --- |
| Si1 | 0.50000 0.81496 0.44546 |
| Si2 | 0.50000 0.31496 0.55454 |
| Si3 | 0.00000 0.77713 0.65018 |
| Si4 | 0.00000 0.27713 0.34982 |
| Si5 | 0.50000 0.56454 0.26737 |
| Si6 | 0.50000 0.06454 0.73263 |
| Ni1 | 0.00000 0.77132 0.33917 |
| Ni2 | 0.00000 0.27132 0.66083 |
| Ni3 | 0.00000 0.04799 0.50004 |
| Ni4 | 0.00000 0.54799 0.49996 |
| Ni5 | 0.50000 0.57808 0.72125 |
| Ni6 | 0.50000 0.07808 0.27875 |
| In1 | 0.50000 0.86220 0.92421 |
| In2 | 0.00000 0.38099 0.85787 |
| In3 | 0.00000 0.88099 0.14213 |
| In4 | 0.50000 0.36220 0.07579 |

On the 9×8×3 k-mesh, r²SCAN+rVV10 gives this structure no gap. The levels are filled as a metal's, with a Gaussian smearing of 0.1 eV, and the frequencies can depend on both that width and the mesh. The response to an electric field wasn't calculated, as that is done here only for gaps above 0.3 eV.

### Displaced cells and force constants

Each atom that symmetry doesn't relate to an earlier one was moved by 0.015 Å, in as many directions as its site's symmetry needs, and in both senses unless symmetry turns one into the other. That takes 32 cells, where there would be 96 without symmetry. Our DFT code returned these energies in eV (at zero smearing) and forces along x, y and z in eV/Å, with the shifts in Å:

```
at rest; energy -61341.895911
Si1 0.00000 -0.00101 0.00040
Si2 0.00000 0.00101 0.00040
Si3 0.00000 0.00015 -0.00062
Si4 0.00000 -0.00015 -0.00062
Si5 0.00000 -0.00074 -0.00003
Si6 0.00000 0.00074 -0.00003
Ni1 0.00000 0.00030 -0.00018
Ni2 0.00000 -0.00030 -0.00018
Ni3 0.00000 -0.00003 -0.00043
Ni4 0.00000 0.00003 -0.00043
Ni5 0.00000 0.00014 0.00021
Ni6 0.00000 -0.00014 0.00021
In1 0.00000 0.00060 -0.00005
In2 0.00000 -0.00042 0.00070
In3 0.00000 0.00042 0.00070
In4 0.00000 -0.00060 -0.00005

Si1 moved by -0.00939 0.00000 -0.01170; energy -61341.894874
Si1 0.13625 0.01799 0.07007
Si2 -0.01164 -0.00036 -0.01686
Si3 -0.00082 0.00004 0.00062
Si4 -0.00285 -0.00107 -0.00867
Si5 -0.00278 -0.00607 -0.00278
Si6 -0.00072 0.00069 -0.00001
Ni1 -0.02818 0.00154 -0.00081
Ni2 -0.00109 -0.00057 -0.00056
Ni3 -0.05538 -0.01662 -0.02507
Ni4 -0.03103 0.00646 -0.01881
Ni5 -0.00057 0.00075 0.00022
Ni6 -0.00095 -0.00247 0.00116
In1 0.00016 0.00067 -0.00070
In2 -0.00019 -0.00041 0.00105
In3 -0.00023 0.00046 0.00029
In4 0.00000 -0.00102 0.00086

Si1 moved by 0.00939 0.00000 0.01170; energy -61341.894860
Si1 -0.13564 -0.01806 -0.06916
Si2 0.01171 0.00160 0.01766
Si3 0.00082 0.00023 -0.00189
Si4 0.00282 0.00095 0.00741
Si5 0.00270 0.00470 0.00275
Si6 0.00073 0.00075 -0.00003
Ni1 0.02857 0.00018 0.00059
Ni2 0.00108 -0.00003 0.00021
Ni3 0.05162 0.01499 0.02250
Ni4 0.03380 -0.00744 0.01947
Ni5 0.00055 -0.00044 0.00020
Ni6 0.00097 0.00227 -0.00082
In1 -0.00016 0.00055 0.00060
In2 0.00019 -0.00040 0.00034
In3 0.00022 0.00037 0.00108
In4 0.00001 -0.00021 -0.00092

Si1 moved by 0.00000 -0.01500 0.00000; energy -61341.895233
Si1 0.00000 0.09598 0.02337
Si2 0.00000 -0.00689 0.00169
Si3 0.00000 -0.01051 -0.00048
Si4 0.00000 0.00689 -0.00195
Si5 0.00000 -0.02375 -0.00883
Si6 0.00000 -0.00080 -0.00045
Ni1 0.00000 -0.02376 -0.00538
Ni2 0.00000 -0.00323 -0.00178
Ni3 0.00000 -0.01489 -0.01735
Ni4 0.00000 -0.01108 0.00805
Ni5 0.00000 -0.00052 0.00005
Ni6 0.00000 -0.00342 0.00192
In1 0.00000 0.00070 -0.00102
In2 0.00000 -0.00131 0.00128
In3 0.00000 -0.00245 -0.00003
In4 0.00000 -0.00098 0.00093

Si1 moved by 0.00000 0.01500 0.00000; energy -61341.895093
Si1 0.00000 -0.10089 -0.02286
Si2 0.00000 0.00867 -0.00083
Si3 0.00000 0.01066 -0.00082
Si4 0.00000 -0.00741 0.00073
Si5 0.00000 0.02319 0.00931
Si6 0.00000 0.00227 0.00038
Ni1 0.00000 0.02558 0.00528
Ni2 0.00000 0.00250 0.00137
Ni3 0.00000 0.01511 0.01633
Ni4 0.00000 0.01121 -0.00872
Ni5 0.00000 0.00077 0.00039
Ni6 0.00000 0.00415 -0.00200
In1 0.00000 0.00048 0.00091
In2 0.00000 0.00051 0.00013
In3 0.00000 0.00337 0.00143
In4 0.00000 -0.00016 -0.00103

Si3 moved by -0.00939 0.00000 -0.01170; energy -61341.894668
Si1 -0.00082 -0.00090 0.00165
Si2 -0.00283 0.00208 -0.00760
Si3 0.07795 0.00005 0.14565
Si4 0.00019 0.00021 -0.00330
Si5 0.00019 -0.00120 0.00005
Si6 -0.02453 -0.01521 -0.01863
Ni1 -0.00094 0.00087 -0.00069
Ni2 0.00307 -0.00041 -0.07586
Ni3 -0.00364 0.00805 -0.00934
Ni4 -0.00186 -0.01548 -0.00906
Ni5 -0.04498 0.01941 -0.02046
Ni6 -0.00008 -0.00002 0.00016
In1 -0.00003 0.00096 -0.00098
In2 -0.00165 0.00126 -0.00236
In3 -0.00002 0.00047 0.00075
In4 -0.00001 -0.00014 0.00001

Si3 moved by 0.00939 0.00000 0.01170; energy -61341.894707
Si1 0.00082 -0.00116 -0.00086
Si2 0.00283 0.00000 0.00848
Si3 -0.07912 0.00259 -0.14637
Si4 -0.00019 -0.00050 0.00203
Si5 -0.00018 -0.00026 -0.00009
Si6 0.02289 0.01574 0.01774
Ni1 0.00093 -0.00036 0.00032
Ni2 -0.00301 -0.00056 0.07479
Ni3 0.00366 -0.00777 0.00841
Ni4 0.00176 0.01587 0.00818
Ni5 0.04779 -0.02072 0.02194
Ni6 0.00009 -0.00026 0.00025
In1 0.00002 0.00025 0.00086
In2 0.00168 -0.00214 0.00378
In3 0.00002 0.00036 0.00066
In4 0.00000 -0.00108 -0.00011

Si3 moved by 0.00000 -0.01500 0.00000; energy -61341.894859
Si1 0.00000 -0.01153 0.00027
Si2 0.00000 0.00807 0.00174
Si3 0.00000 0.13260 -0.00266
Si4 0.00000 -0.01038 -0.00109
Si5 0.00000 -0.00112 -0.00003
Si6 0.00000 -0.01326 -0.01648
Ni1 0.00000 -0.00189 -0.00020
Ni2 0.00000 -0.00214 0.00114
Ni3 0.00000 -0.01648 0.00879
Ni4 0.00000 -0.04140 -0.01551
Ni5 0.00000 -0.02719 0.02149
Ni6 0.00000 0.00021 -0.00017
In1 0.00000 -0.00447 -0.00142
In2 0.00000 -0.00921 0.00251
In3 0.00000 0.00040 0.00096
In4 0.00000 -0.00222 0.00064

Si3 moved by 0.00000 0.01500 0.00000; energy -61341.894931
Si1 0.00000 0.00964 0.00052
Si2 0.00000 -0.00623 -0.00085
Si3 0.00000 -0.13726 0.00058
Si4 0.00000 0.01038 -0.00018
Si5 0.00000 -0.00035 0.00000
Si6 0.00000 0.01476 0.01589
Ni1 0.00000 0.00249 -0.00019
Ni2 0.00000 0.00180 -0.00141
Ni3 0.00000 0.01825 -0.01085
Ni4 0.00000 0.04454 0.01635
Ni5 0.00000 0.02732 -0.02042
Ni6 0.00000 -0.00054 0.00060
In1 0.00000 0.00554 0.00129
In2 0.00000 0.00828 -0.00101
In3 0.00000 0.00039 0.00045
In4 0.00000 0.00100 -0.00076

Si5 moved by -0.00939 0.00000 -0.01170; energy -61341.894751
Si1 -0.00280 -0.00819 -0.00235
Si2 -0.00073 0.00134 0.00042
Si3 0.00019 0.00013 -0.00055
Si4 -0.02289 0.01198 -0.01844
Si5 0.07958 0.00907 0.13422
Si6 -0.00040 0.00113 0.00110
Ni1 -0.04426 -0.01825 -0.02219
Ni2 -0.00022 -0.00075 -0.00040
Ni3 0.00103 -0.00188 -0.00278
Ni4 -0.00105 0.00078 -0.00142
Ni5 0.00037 -0.00018 -0.00012
Ni6 -0.00020 0.00376 -0.07918
In1 -0.00022 0.00134 0.00071
In2 -0.00011 -0.00033 0.00067
In3 -0.00929 0.01047 -0.00816
In4 0.00101 -0.01041 -0.00153

Si5 moved by 0.00939 0.00000 0.01170; energy -61341.894757
Si1 0.00268 0.00595 0.00318
Si2 0.00072 0.00069 0.00040
Si3 -0.00018 0.00015 -0.00069
Si4 0.02453 -0.01328 0.01793
Si5 -0.07773 -0.00806 -0.13498
Si6 0.00041 0.00036 -0.00115
Ni1 0.04160 0.01741 0.02070
Ni2 0.00021 0.00012 0.00002
Ni3 -0.00104 0.00177 0.00190
Ni4 0.00102 -0.00064 0.00055
Ni5 -0.00037 0.00046 0.00052
Ni6 0.00002 -0.00438 0.08096
In1 0.00023 -0.00011 -0.00083
In2 0.00010 -0.00048 0.00072
In3 0.00882 -0.00921 0.00933
In4 -0.00103 0.00924 0.00143

Si5 moved by 0.00000 -0.01500 0.00000; energy -61341.895203
Si1 0.00000 -0.02494 -0.00677
Si2 0.00000 -0.00058 0.00046
Si3 0.00000 -0.00022 -0.00124
Si4 0.00000 -0.01410 0.01953
Si5 0.00000 0.09540 0.01117
Si6 0.00000 -0.00201 -0.00052
Ni1 0.00000 -0.01900 -0.01608
Ni2 0.00000 -0.00301 0.00031
Ni3 0.00000 0.00309 -0.00083
Ni4 0.00000 -0.00554 -0.00202
Ni5 0.00000 0.00186 0.00039
Ni6 0.00000 -0.00124 -0.00595
In1 0.00000 0.00181 -0.00131
In2 0.00000 -0.00017 0.00062
In3 0.00000 -0.00659 0.01268
In4 0.00000 -0.02475 -0.01044

Si5 moved by 0.00000 0.01500 0.00000; energy -61341.895172
Si1 0.00000 0.02200 0.00705
Si2 0.00000 0.00249 0.00038
Si3 0.00000 0.00054 -0.00003
Si4 0.00000 0.01392 -0.02013
Si5 0.00000 -0.09795 -0.01082
Si6 0.00000 0.00343 0.00046
Ni1 0.00000 0.01951 0.01514
Ni2 0.00000 0.00247 -0.00066
Ni3 0.00000 -0.00320 -0.00001
Ni4 0.00000 0.00566 0.00113
Ni5 0.00000 -0.00165 0.00004
Ni6 0.00000 0.00125 0.00610
In1 0.00000 -0.00060 0.00114
In2 0.00000 -0.00067 0.00079
In3 0.00000 0.00752 -0.01176
In4 0.00000 0.02528 0.01119

Ni1 moved by -0.00939 0.00000 -0.01170; energy -61341.894651
Si1 -0.02862 -0.00568 -0.00036
Si2 -0.00108 0.00222 0.00001
Si3 -0.00094 0.00017 -0.00113
Si4 0.00301 -0.00131 -0.07565
Si5 -0.04173 -0.01223 -0.02090
Si6 -0.00021 0.00036 -0.00024
Ni1 0.08711 -0.01249 0.13917
Ni2 -0.00027 -0.00063 0.00186
Ni3 0.00698 -0.01315 -0.00676
Ni4 0.00853 0.02284 -0.00613
Ni5 -0.00005 0.00059 0.00026
Ni6 -0.03516 0.01595 -0.03085
In1 0.00004 0.00027 0.00151
In2 -0.00005 -0.00042 0.00034
In3 0.00174 0.00385 -0.00037
In4 0.00071 -0.00034 -0.00076

Ni1 moved by 0.00939 0.00000 0.01170; energy -61341.894724
Si1 0.02814 0.00264 0.00104
Si2 0.00109 -0.00023 0.00079
Si3 0.00093 0.00017 -0.00012
Si4 -0.00307 0.00068 0.07501
Si5 0.04414 0.01214 0.02199
Si6 0.00022 0.00112 0.00019
Ni1 -0.08666 0.01224 -0.13979
Ni2 0.00026 0.00000 -0.00223
Ni3 -0.00690 0.01274 0.00578
Ni4 -0.00865 -0.02282 0.00513
Ni5 0.00004 -0.00033 0.00014
Ni6 0.03288 -0.01492 0.03015
In1 -0.00003 0.00093 -0.00159
In2 0.00005 -0.00041 0.00105
In3 -0.00174 -0.00311 0.00180
In4 -0.00070 -0.00083 0.00066

Ni1 moved by 0.00000 -0.01500 0.00000; energy -61341.894723
Si1 0.00000 -0.02623 0.00109
Si2 0.00000 -0.00190 0.00079
Si3 0.00000 -0.00211 0.00014
Si4 0.00000 -0.00203 -0.00073
Si5 0.00000 -0.01986 -0.02253
Si6 0.00000 -0.00198 0.00055
Ni1 0.00000 0.14070 -0.01621
Ni2 0.00000 0.01139 0.00020
Ni3 0.00000 -0.02745 -0.01308
Ni4 0.00000 -0.05386 0.02628
Ni5 0.00000 -0.00165 -0.00099
Ni6 0.00000 0.00007 0.02037
In1 0.00000 0.00215 0.00106
In2 0.00000 0.00066 0.00036
In3 0.00000 -0.01632 0.00428
In4 0.00000 -0.00159 -0.00158

Ni1 moved by 0.00000 0.01500 0.00000; energy -61341.895008
Si1 0.00000 0.02312 -0.00065
Si2 0.00000 0.00383 0.00009
Si3 0.00000 0.00227 -0.00144
Si4 0.00000 0.00190 -0.00054
Si5 0.00000 0.01865 0.02318
Si6 0.00000 0.00350 -0.00056
Ni1 0.00000 -0.13613 0.01552
Ni2 0.00000 -0.01202 -0.00060
Ni3 0.00000 0.02575 0.01105
Ni4 0.00000 0.05105 -0.02551
Ni5 0.00000 0.00209 0.00133
Ni6 0.00000 -0.00065 -0.02011
In1 0.00000 -0.00100 -0.00112
In2 0.00000 -0.00151 0.00106
In3 0.00000 0.01870 -0.00324
In4 0.00000 0.00047 0.00156

Ni3 moved by -0.00939 0.00000 -0.01170; energy -61341.894257
Si1 -0.05169 -0.01335 -0.02251
Si2 -0.03375 -0.00611 -0.01945
Si3 -0.00362 0.00760 -0.00948
Si4 -0.00183 0.01248 -0.00926
Si5 0.00106 -0.00102 -0.00237
Si6 -0.00102 0.00201 -0.00100
Ni1 0.00689 -0.00896 -0.00639
Ni2 0.00868 -0.02062 -0.00581
Ni3 0.05644 0.03143 0.24177
Ni4 0.02044 -0.00558 -0.16530
Ni5 0.00017 0.00121 -0.00192
Ni6 -0.00164 0.00146 0.00048
In1 -0.00018 0.00047 0.00094
In2 0.00030 -0.00043 0.00018
In3 -0.00022 0.00020 0.00087
In4 -0.00003 -0.00079 -0.00077

Ni3 moved by 0.00939 0.00000 0.01170; energy -61341.894194
Si1 0.05532 0.01295 0.02507
Si2 0.03109 0.00700 0.01884
Si3 0.00368 -0.00770 0.00827
Si4 0.00179 -0.01233 0.00798
Si5 -0.00102 -0.00038 0.00231
Si6 0.00104 -0.00045 0.00097
Ni1 -0.00699 0.00984 0.00615
Ni2 -0.00850 0.01975 0.00545
Ni3 -0.05759 -0.03209 -0.24315
Ni4 -0.02038 0.00568 0.16441
Ni5 -0.00017 -0.00096 0.00238
Ni6 0.00162 -0.00185 -0.00005
In1 0.00017 0.00072 -0.00106
In2 -0.00031 -0.00041 0.00122
In3 0.00022 0.00062 0.00051
In4 0.00003 -0.00040 0.00070

Ni3 moved by 0.00000 -0.01500 0.00000; energy -61341.894848
Si1 0.00000 -0.01610 -0.01959
Si2 0.00000 -0.01009 -0.00864
Si3 0.00000 -0.01809 0.01017
Si4 0.00000 -0.04163 0.01853
Si5 0.00000 0.00249 -0.00235
Si6 0.00000 -0.00477 -0.00096
Ni1 0.00000 -0.02549 -0.01619
Ni2 0.00000 -0.05422 -0.03046
Ni3 0.00000 0.14797 0.04078
Ni4 0.00000 0.03046 0.00682
Ni5 0.00000 -0.00334 -0.00123
Ni6 0.00000 -0.00745 0.00052
In1 0.00000 0.00045 0.00115
In2 0.00000 0.00024 0.00071
In3 0.00000 0.00079 0.00093
In4 0.00000 -0.00120 -0.00019

Ni3 moved by 0.00000 0.01500 0.00000; energy -61341.894754
Si1 0.00000 0.01389 0.02091
Si2 0.00000 0.01220 0.00916
Si3 0.00000 0.01666 -0.01015
Si4 0.00000 0.04431 -0.02172
Si5 0.00000 -0.00380 0.00232
Si6 0.00000 0.00643 0.00087
Ni1 0.00000 0.02771 0.01705
Ni2 0.00000 0.05069 0.02814
Ni3 0.00000 -0.14795 -0.04061
Ni4 0.00000 -0.03029 -0.00762
Ni5 0.00000 0.00348 0.00167
Ni6 0.00000 0.00708 -0.00003
In1 0.00000 0.00070 -0.00128
In2 0.00000 -0.00112 0.00071
In3 0.00000 0.00003 0.00047
In4 0.00000 -0.00002 0.00013

Ni5 moved by -0.00939 0.00000 -0.01170; energy -61341.894728
Si1 -0.00054 -0.00115 0.00040
Si2 -0.00095 -0.00041 0.00148
Si3 -0.04767 0.01737 -0.02250
Si4 -0.00009 0.00016 -0.00068
Si5 0.00037 -0.00059 -0.00035
Si6 0.00001 0.00533 -0.08076
Ni1 -0.00004 -0.00061 -0.00011
Ni2 -0.03281 -0.01553 -0.03015
Ni3 0.00015 -0.00114 -0.00257
Ni4 -0.00164 -0.00020 -0.00017
Ni5 0.09197 -0.00863 0.13359
Ni6 -0.00085 0.00047 0.00050
In1 0.00052 0.00025 -0.00024
In2 -0.00815 0.00585 0.00075
In3 -0.00019 0.00003 0.00071
In4 -0.00007 -0.00120 0.00010

Ni5 moved by 0.00939 0.00000 0.01170; energy -61341.894675
Si1 0.00057 -0.00088 0.00038
Si2 0.00097 0.00264 -0.00050
Si3 0.04511 -0.01534 0.01989
Si4 0.00008 -0.00045 -0.00058
Si5 -0.00037 -0.00087 0.00029
Si6 0.00023 -0.00406 0.07939
Ni1 0.00005 0.00120 -0.00022
Ni2 0.03523 0.01606 0.03084
Ni3 -0.00019 0.00112 0.00173
Ni4 0.00162 0.00023 -0.00070
Ni5 -0.09241 0.00648 -0.13186
Ni6 0.00086 -0.00073 -0.00008
In1 -0.00055 0.00086 0.00010
In2 0.00853 -0.00704 0.00078
In3 0.00021 0.00080 0.00070
In4 0.00006 -0.00001 -0.00016

Ni5 moved by 0.00000 -0.01500 0.00000; energy -61341.895466
Si1 0.00000 -0.00162 0.00113
Si2 0.00000 -0.00222 0.00380
Si3 0.00000 -0.02705 0.02463
Si4 0.00000 0.00021 -0.00080
Si5 0.00000 0.00105 -0.00044
Si6 0.00000 -0.00036 -0.00518
Ni1 0.00000 -0.00162 0.00044
Ni2 0.00000 -0.00003 -0.01988
Ni3 0.00000 -0.00339 0.00089
Ni4 0.00000 -0.00724 -0.00255
Ni5 0.00000 0.05958 -0.00962
Ni6 0.00000 -0.00193 -0.00055
In1 0.00000 -0.00011 0.00154
In2 0.00000 -0.01666 0.00784
In3 0.00000 -0.00054 0.00021
In4 0.00000 0.00192 -0.00146

Ni5 moved by 0.00000 0.01500 0.00000; energy -61341.895457
Si1 0.00000 -0.00033 -0.00040
Si2 0.00000 0.00535 -0.00226
Si3 0.00000 0.02746 -0.02680
Si4 0.00000 -0.00054 -0.00049
Si5 0.00000 -0.00246 0.00039
Si6 0.00000 0.00212 0.00525
Ni1 0.00000 0.00211 -0.00074
Ni2 0.00000 -0.00076 0.01969
Ni3 0.00000 0.00342 -0.00188
Ni4 0.00000 0.00730 0.00171
Ni5 0.00000 -0.06001 0.00973
Ni6 0.00000 0.00173 0.00099
In1 0.00000 0.00106 -0.00186
In2 0.00000 0.01531 -0.00597
In3 0.00000 0.00135 0.00117
In4 0.00000 -0.00311 0.00148

In1 moved by -0.00939 0.00000 -0.01170; energy -61341.895650
Si1 0.00016 -0.00175 -0.00025
Si2 -0.00001 0.00025 0.00128
Si3 -0.00002 -0.00092 -0.00153
Si4 0.00000 -0.00071 -0.00056
Si5 -0.00023 -0.00167 0.00075
Si6 0.00103 0.00914 -0.00148
Ni1 0.00004 0.00116 0.00136
Ni2 0.00070 0.00092 -0.00088
Ni3 -0.00017 0.00091 0.00057
Ni4 -0.00003 0.00016 -0.00117
Ni5 0.00055 0.00149 0.00005
Ni6 -0.00006 0.00102 0.00034
In1 0.00852 -0.00447 0.04274
In2 -0.01262 -0.00458 -0.03082
In3 -0.00111 -0.00085 0.00300
In4 0.00327 -0.00009 -0.01340

In1 moved by 0.00939 0.00000 0.01170; energy -61341.895586
Si1 -0.00016 -0.00025 0.00105
Si2 0.00000 0.00177 -0.00050
Si3 0.00003 0.00119 0.00031
Si4 0.00001 0.00039 -0.00069
Si5 0.00022 0.00024 -0.00079
Si6 -0.00100 -0.00771 0.00148
Ni1 -0.00004 -0.00054 -0.00174
Ni2 -0.00070 -0.00153 0.00055
Ni3 0.00018 -0.00099 -0.00143
Ni4 0.00002 -0.00009 0.00029
Ni5 -0.00052 -0.00117 0.00039
Ni6 0.00007 -0.00127 0.00008
In1 -0.00886 0.00540 -0.04319
In2 0.01290 0.00454 0.03243
In3 0.00110 0.00171 -0.00161
In4 -0.00326 -0.00170 0.01335

In1 moved by 0.00000 -0.01500 0.00000; energy -61341.895545
Si1 0.00000 -0.00089 0.00048
Si2 0.00000 0.00059 0.00092
Si3 0.00000 -0.00482 -0.00017
Si4 0.00000 -0.00178 -0.00123
Si5 0.00000 0.00049 0.00092
Si6 0.00000 -0.02349 0.01222
Ni1 0.00000 0.00193 -0.00061
Ni2 0.00000 -0.00130 -0.00049
Ni3 0.00000 -0.00014 -0.00058
Ni4 0.00000 -0.00055 -0.00018
Ni5 0.00000 -0.00027 -0.00011
Ni6 0.00000 0.00237 0.00096
In1 0.00000 0.05145 -0.00607
In2 0.00000 0.00234 -0.00450
In3 0.00000 -0.00848 -0.00049
In4 0.00000 -0.01744 -0.00106

In1 moved by 0.00000 0.01500 0.00000; energy -61341.895496
Si1 0.00000 -0.00111 0.00033
Si2 0.00000 0.00141 -0.00012
Si3 0.00000 0.00519 -0.00108
Si4 0.00000 0.00144 -0.00002
Si5 0.00000 -0.00192 -0.00094
Si6 0.00000 0.02654 -0.01301
Ni1 0.00000 -0.00122 0.00024
Ni2 0.00000 0.00076 0.00014
Ni3 0.00000 0.00011 -0.00026
Ni4 0.00000 0.00063 -0.00069
Ni5 0.00000 0.00089 0.00068
Ni6 0.00000 -0.00266 -0.00057
In1 0.00000 -0.05136 0.00660
In2 0.00000 -0.00340 0.00583
In3 0.00000 0.00899 0.00185
In4 0.00000 0.01572 0.00101

In2 moved by -0.00939 0.00000 -0.01170; energy -61341.895473
Si1 -0.00019 -0.00056 0.00076
Si2 -0.00022 0.00157 0.00001
Si3 -0.00167 0.00154 -0.00371
Si4 -0.00002 -0.00034 -0.00058
Si5 -0.00010 -0.00080 -0.00006
Si6 -0.00881 -0.00855 -0.00866
Ni1 -0.00005 0.00004 -0.00054
Ni2 0.00173 -0.00328 -0.00128
Ni3 0.00031 -0.00002 -0.00094
Ni4 -0.00023 -0.00015 -0.00026
Ni5 -0.00853 0.00575 0.00017
Ni6 -0.00020 0.00021 0.00022
In1 -0.01291 -0.00378 -0.03175
In2 0.03147 0.00753 0.04361
In3 0.00054 0.00053 0.00073
In4 -0.00111 0.00031 0.00227

In2 moved by 0.00939 0.00000 0.01170; energy -61341.895549
Si1 0.00019 -0.00146 0.00005
Si2 0.00023 0.00044 0.00080
Si3 0.00166 -0.00120 0.00243
Si4 0.00002 0.00005 -0.00067
Si5 0.00011 -0.00067 -0.00001
Si6 0.00930 0.01051 0.00883
Ni1 0.00005 0.00059 0.00017
Ni2 -0.00175 0.00257 0.00088
Ni3 -0.00030 -0.00002 0.00010
Ni4 0.00021 0.00021 -0.00062
Ni5 0.00815 -0.00502 0.00020
Ni6 0.00020 -0.00053 0.00020
In1 0.01261 0.00428 0.03150
In2 -0.03124 -0.00852 -0.04219
In3 -0.00054 0.00030 0.00066
In4 0.00111 -0.00151 -0.00233

In2 moved by 0.00000 -0.01500 0.00000; energy -61341.895441
Si1 0.00000 -0.00191 0.00040
Si2 0.00000 -0.00187 0.00034
Si3 0.00000 -0.00851 0.00152
Si4 0.00000 -0.00014 -0.00069
Si5 0.00000 -0.00047 0.00007
Si6 0.00000 -0.00623 -0.01245
Ni1 0.00000 0.00137 -0.00019
Ni2 0.00000 -0.01696 -0.00446
Ni3 0.00000 0.00065 -0.00044
Ni4 0.00000 0.00042 -0.00017
Ni5 0.00000 -0.01552 0.00827
Ni6 0.00000 -0.00106 0.00069
In1 0.00000 0.00365 -0.00589
In2 0.00000 0.05901 0.01082
In3 0.00000 -0.00293 0.00055
In4 0.00000 -0.00951 0.00162

In2 moved by 0.00000 0.01500 0.00000; energy -61341.895463
Si1 0.00000 -0.00009 0.00041
Si2 0.00000 0.00395 0.00046
Si3 0.00000 0.00898 -0.00284
Si4 0.00000 -0.00015 -0.00056
Si5 0.00000 -0.00097 -0.00012
Si6 0.00000 0.00788 0.01278
Ni1 0.00000 -0.00081 -0.00017
Ni2 0.00000 0.01806 0.00447
Ni3 0.00000 -0.00071 -0.00041
Ni4 0.00000 -0.00033 -0.00070
Ni5 0.00000 0.01646 -0.00826
Ni6 0.00000 0.00083 -0.00029
In1 0.00000 -0.00209 0.00580
In2 0.00000 -0.06260 -0.00976
In3 0.00000 0.00363 0.00085
In4 0.00000 0.00796 -0.00168
```

The force constants are Φ(iα, jβ) = −ΔF(jβ)/Δu(iα), with the forces at rest taken off. In the first cell the force on Si1 changes by -0.13963 eV/Å along its shift, so its spring that way is 0.13963/0.015 = 9.309 eV/Å² from this one sense. The two senses are averaged, and symmetry supplies the other atoms.

An exact Φ is symmetric, and each row sums to zero over the atoms, since moving the whole crystal costs nothing. The raw one is asymmetric by 0.00027 eV/Å² in root mean square and 0.0024 at most, and its sums miss zero by up to 3.9e-05. Both faults were taken out. That repair, weighted by the masses and applied to a mode's eigenvector, measures the mode's noise, which is taken as no less than the root-mean-square asymmetry divided by the mode's mean mass, weighted by the squared displacements. For the lowest mode its size is 2.39e-06 eV/Å²/amu, which is worth 521.47 × √2.39e-06 = 0.8 cm⁻¹. A mode whose frequency is under its own noise can't be told from zero.

Each site's own block of Φ gives the springs that hold it when all other atoms stand still, and the frequencies at which it would rattle alone:

| Site | Atoms | Principal springs (eV/Å²) | Lone frequencies (cm⁻¹) |
| --- | --- | --- | --- |
| Si1 | 2 | 4.69 7.83 14.48 | 213 275 374 |
| Si3 | 2 | 8.36 8.99 12.49 | 285 295 348 |
| Si5 | 2 | 6.34 8.38 11.61 | 248 285 335 |
| Ni1 | 2 | 8.86 9.25 12.29 | 203 207 239 |
| Ni3 | 2 | 6.07 9.22 21.37 | 168 207 315 |
| Ni5 | 2 | 3.93 9.82 11.40 | 135 213 230 |
| In1 | 2 | 0.93 3.11 3.99 | 47 86 97 |
| In2 | 2 | 3.15 3.34 4.57 | 86 89 104 |

### The modes

Dividing Φ by the square roots of the two masses gives the dynamical matrix, whose eigenvalues are the squared frequencies. Three are the crystal's rigid translations, which leaves 45 optical modes. The matrix was first split by the point group's representations, so that each mode has a label however close two frequencies lie. By symmetry the optical modes are 8A2, allowed in Raman spectra alone; 15A1 + 7B1 + 15B2, allowed in both Raman and infrared spectra.

For the highest mode the eigenvalue is 0.6129 eV/Å²/amu, and 521.47 × √0.6129 = 408.3 cm⁻¹. The number of atoms that take part is the inverse of the sum of the squares of their shares of the kinetic energy.

| Mode | cm⁻¹ | THz | Symmetry | Allowed in | Atoms taking part | Kinetic energy and motion |
| --- | --- | --- | --- | --- | --- | --- |
| 1 | 10.0 | 0.30 | A2 | Raman | 2.9 | In 98% |
| 2 | 37.9 | 1.14 | A1 | Raman and infrared | 9.4 | In 57%, Ni 30% |
| 3 | 42.5 | 1.27 | B2 | Raman and infrared | 4.6 | In 90% |
| 4 | 44.4 | 1.33 | B1 | Raman and infrared | 5.5 | In 61%, Ni 28% |
| 5 | 62.2 | 1.86 | B2 | Raman and infrared | 7.8 | In 48%, Ni 40% |
| 6 | 67.3 | 2.02 | A2 | Raman | 10.6 | Ni 43%, In 39%, Si 18% |
| 7 | 83.1 | 2.49 | A1 | Raman and infrared | 4.3 | In 82%, Ni 15% |
| 8 | 93.4 | 2.80 | B2 | Raman and infrared | 9.0 | In 45%, Ni 41% |
| 9 | 93.5 | 2.80 | B1 | Raman and infrared | 6.6 | In 55%, Ni 36% |
| 10 | 95.2 | 2.85 | A1 | Raman and infrared | 3.3 | In 84% |
| 11 | 105.5 | 3.16 | A2 | Raman | 5.6 | In 62%, Ni 30% |
| 12 | 106.1 | 3.18 | B2 | Raman and infrared | 6.3 | In 65%, Ni 25% |
| 13 | 108.1 | 3.24 | A1 | Raman and infrared | 9.9 | Ni 60%, In 21%, Si 19% |
| 14 | 113.5 | 3.40 | B1 | Raman and infrared | 9.8 | Ni 52%, In 37% |
| 15 | 114.5 | 3.43 | A1 | Raman and infrared | 6.6 | In 70%, Ni 23% |
| 16 | 126.0 | 3.78 | A1 | Raman and infrared | 7.4 | Ni 75%, In 18% |
| 17 | 128.3 | 3.85 | A2 | Raman | 2.2 | Ni 97% |
| 18 | 128.7 | 3.86 | B2 | Raman and infrared | 6.5 | In 66%, Ni 30% |
| 19 | 138.5 | 4.15 | B2 | Raman and infrared | 7.9 | Ni 58%, In 35% |
| 20 | 146.6 | 4.40 | A1 | Raman and infrared | 8.5 | Ni 66%, Si 21% |
| 21 | 188.4 | 5.65 | A1 | Raman and infrared | 6.3 | Ni 75%, Si 21% |
| 22 | 204.0 | 6.12 | B1 | Raman and infrared | 6.2 | Ni 77%, Si 23% |
| 23 | 205.4 | 6.16 | A2 | Raman | 6.2 | Ni 77%, Si 23% |
| 24 | 214.5 | 6.43 | B2 | Raman and infrared | 10.9 | Ni 61%, Si 39% |
| 25 | 225.7 | 6.77 | B2 | Raman and infrared | 7.7 | Si 54%, Ni 46%; stretches Ni–Si |
| 26 | 228.1 | 6.84 | A1 | Raman and infrared | 7.5 | Ni 59%, Si 40% |
| 27 | 236.7 | 7.09 | A1 | Raman and infrared | 9.2 | Si 61%, Ni 36% |
| 28 | 240.7 | 7.22 | B2 | Raman and infrared | 6.5 | Si 68%, Ni 30% |
| 29 | 257.2 | 7.71 | B2 | Raman and infrared | 9.6 | Si 58%, Ni 41% |
| 30 | 257.4 | 7.72 | A1 | Raman and infrared | 7.9 | Si 60%, Ni 39% |
| 31 | 275.9 | 8.27 | A2 | Raman | 6.5 | Si 72%, Ni 28%; stretches Ni–Si |
| 32 | 276.2 | 8.28 | B1 | Raman and infrared | 6.5 | Si 73%, Ni 27%; stretches Ni–Si |
| 33 | 283.5 | 8.50 | A1 | Raman and infrared | 6.2 | Si 75%, Ni 25%; stretches Ni–Si |
| 34 | 287.4 | 8.62 | B2 | Raman and infrared | 3.4 | Si 87% |
| 35 | 322.9 | 9.68 | B2 | Raman and infrared | 6.0 | Si 64%, Ni 36%; stretches Ni–Si |
| 36 | 327.7 | 9.82 | A1 | Raman and infrared | 5.2 | Si 94%; stretches Ni–Si |
| 37 | 349.2 | 10.47 | B1 | Raman and infrared | 6.1 | Si 79%, Ni 20%; stretches Ni–Si |
| 38 | 349.8 | 10.49 | A2 | Raman | 6.2 | Si 80%, Ni 20%; stretches Ni–Si |
| 39 | 375.7 | 11.26 | B2 | Raman and infrared | 4.5 | Si 73%, Ni 26%; stretches Ni–Si |
| 40 | 377.7 | 11.32 | A1 | Raman and infrared | 4.9 | Si 75%, Ni 25%; stretches Ni–Si |
| 41 | 387.5 | 11.62 | B2 | Raman and infrared | 3.6 | Si 85%, Ni 15%; stretches Ni–Si |
| 42 | 388.2 | 11.64 | A1 | Raman and infrared | 4.4 | Si 80%, Ni 19%; stretches Ni–Si |
| 43 | 397.1 | 11.90 | A2 | Raman | 2.3 | Si 95%; stretches Ni–Si |
| 44 | 404.5 | 12.13 | B1 | Raman and infrared | 3.2 | Si 77%, Ni 23%; stretches Ni–Si |
| 45 | 408.3 | 12.24 | B2 | Raman and infrared | 2.2 | Ni 96% |

The eigenvectors of the lowest and highest modes follow, weighted by mass and of unit length, with one partner of any degenerate set:

| Atom | 10 cm⁻¹ (A2) | 38 cm⁻¹ (A1) | 42 cm⁻¹ (B2) | 404 cm⁻¹ (B1) | 408 cm⁻¹ (B2) |
| --- | --- | --- | --- | --- | --- |
| Si1 | -0.008 0.000 0.000 | 0.000 -0.001 0.162 | 0.000 0.011 0.007 | -0.617 0.000 0.000 | 0.000 -0.084 -0.042 |
| Si2 | 0.008 0.000 0.000 | 0.000 0.001 0.162 | 0.000 0.011 -0.007 | -0.617 0.000 0.000 | 0.000 -0.084 0.042 |
| Si3 | 0.039 0.000 0.000 | 0.000 0.013 0.133 | 0.000 0.015 -0.078 | 0.038 0.000 0.000 | 0.000 0.080 -0.031 |
| Si4 | -0.039 0.000 0.000 | 0.000 -0.013 0.133 | 0.000 0.015 0.078 | 0.038 0.000 0.000 | 0.000 0.080 0.031 |
| Si5 | -0.041 0.000 0.000 | 0.000 0.014 0.139 | 0.000 -0.032 0.087 | -0.037 0.000 0.000 | 0.000 0.027 0.052 |
| Si6 | 0.041 0.000 0.000 | 0.000 -0.014 0.139 | 0.000 -0.032 -0.087 | -0.037 0.000 0.000 | 0.000 0.027 -0.052 |
| Ni1 | -0.046 0.000 0.000 | 0.000 0.000 0.217 | 0.000 0.018 0.103 | 0.141 0.000 0.000 | 0.000 -0.082 -0.011 |
| Ni2 | 0.046 0.000 0.000 | 0.000 0.000 0.217 | 0.000 0.018 -0.103 | 0.141 0.000 0.000 | 0.000 -0.082 0.011 |
| Ni3 | -0.007 0.000 0.000 | 0.000 0.001 0.232 | 0.000 0.011 0.000 | 0.309 0.000 0.000 | 0.000 0.073 0.683 |
| Ni4 | 0.007 0.000 0.000 | 0.000 -0.001 0.232 | 0.000 0.011 0.000 | 0.309 0.000 0.000 | 0.000 0.073 -0.683 |
| Ni5 | 0.061 0.000 0.000 | 0.000 0.082 0.208 | 0.000 0.088 -0.119 | -0.027 0.000 0.000 | 0.000 -0.004 0.030 |
| Ni6 | -0.061 0.000 0.000 | 0.000 -0.082 0.208 | 0.000 0.088 0.119 | -0.027 0.000 0.000 | 0.000 -0.004 -0.030 |
| In1 | 0.637 0.000 0.000 | 0.000 -0.176 -0.393 | 0.000 -0.142 -0.394 | 0.000 0.000 0.000 | 0.000 -0.004 0.003 |
| In2 | 0.292 0.000 0.000 | 0.000 0.123 -0.291 | 0.000 0.061 -0.523 | 0.003 0.000 0.000 | 0.000 0.002 0.000 |
| In3 | -0.292 0.000 0.000 | 0.000 -0.123 -0.291 | 0.000 0.061 0.523 | 0.003 0.000 0.000 | 0.000 0.002 0.000 |
| In4 | -0.637 0.000 0.000 | 0.000 0.176 -0.393 | 0.000 -0.142 0.394 | 0.000 0.000 0.000 | 0.000 -0.004 -0.003 |

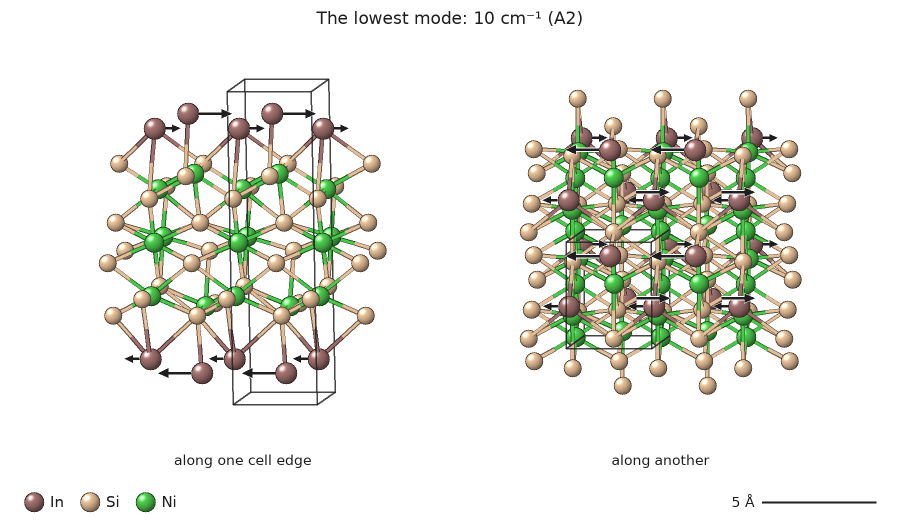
The lowest mode of polymorph S33 of In2Ni3Si3, at 10 cm⁻¹ (A2). Its kinetic energy and motion: In 98%. The arrows give the atoms' displacements, much enlarged and seen along two edges of the cell. Those under 15% of the largest are left out.

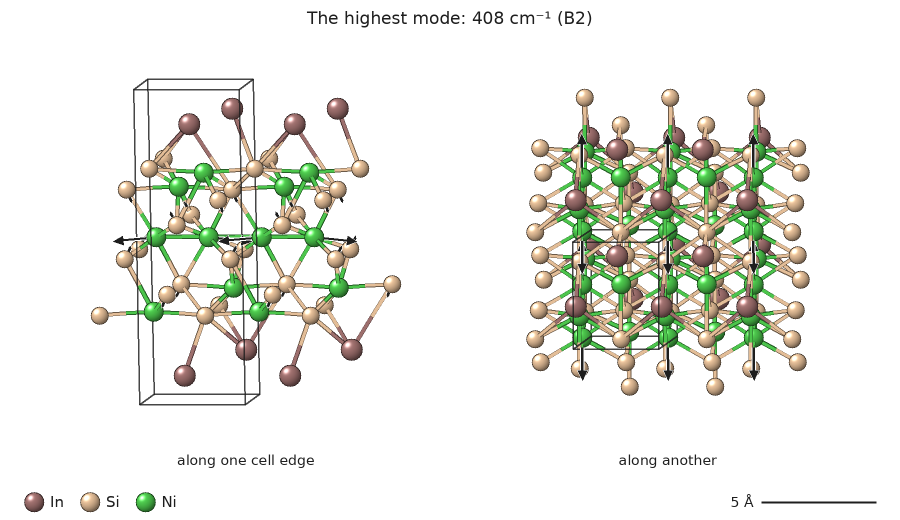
The highest mode of polymorph S33 of In2Ni3Si3, at 408 cm⁻¹ (B2). Its kinetic energy and motion: Ni 96%. The arrows give the atoms' displacements, much enlarged and seen along two edges of the cell. Those under 15% of the largest are left out.

### Convergence and error bars

To test the settings, a mode was frozen in, by 0.03 Å for the atom that moves most, in both senses. The table has its normal coordinate Q in Å √amu, and the returned forces projected on it, in eV/(Å √amu). The frequency is 521.47 times the root of (F₋ − F₊)/2Q.

| Mode | k-mesh | Cutoff (eV) | Q | F₊ | F₋ | cm⁻¹ |
| --- | --- | --- | --- | --- | --- | --- |
| 10 cm⁻¹ (A2) | 9×8×3 | 500 | 0.50472 | -0.000190 | 0.000190 | 10.13 |
| 10 cm⁻¹ (A2) | 14×11×4 | 500 | 0.50472 | -0.000216 | 0.000216 | 10.80 |
| 10 cm⁻¹ (A2) | 9×8×3 | 650 | 0.50472 | -0.000191 | 0.000191 | 10.13 |
| 408 cm⁻¹ (B2) | 9×8×3 | 500 | 0.33438 | -0.206191 | 0.206191 | 409.49 |
| 408 cm⁻¹ (B2) | 14×11×4 | 500 | 0.33438 | -0.206059 | 0.206059 | 409.36 |
| 408 cm⁻¹ (B2) | 9×8×3 | 650 | 0.33438 | -0.206059 | 0.206059 | 409.36 |

So the mode at 10 cm⁻¹ (A2) moves by 0.67 for the finer mesh, 0.00 for the higher cutoff, 0.16 for freezing the mode in place of single atoms and 0.03 for the noise in the force constants, which add in quadrature to ±0.7 cm⁻¹.

So the mode at 408 cm⁻¹ (B2) moves by 0.13 for the finer mesh, 0.13 for the higher cutoff, 1.23 for freezing the mode in place of single atoms and 0.02 for the noise in the force constants, which add in quadrature to ±1.3 cm⁻¹.

The error bars are numerical, and rounded up. They leave out the functional's own error, which is usually the larger, and all effects of temperature.

### Against the learned potential

The search for structures calculated the same modes in its learned interatomic potential, which is neither PET-MAD nor PET-OMat, and returned the frequencies in the last column.

| Place | DFT (cm⁻¹) | Potential (cm⁻¹) |
| --- | --- | --- |
| 1 | 10 | 22 |
| 2 | 38 | 38 |
| 3 | 42 | 45 |
| 4 | 44 | 46 |
| 5 | 62 | 64 |
| 6 | 67 | 66 |
| 7 | 83 | 77 |
| 8 | 93 | 94 |
| 9 | 93 | 94 |
| 10 | 95 | 98 |
| 11 | 105 | 104 |
| 12 | 106 | 104 |
| 13 | 108 | 109 |
| 14 | 114 | 112 |
| 15 | 114 | 116 |
| 16 | 126 | 120 |
| 17 | 128 | 126 |
| 18 | 129 | 137 |
| 19 | 138 | 139 |
| 20 | 147 | 147 |
| 21 | 188 | 181 |
| 22 | 204 | 195 |
| 23 | 205 | 195 |
| 24 | 214 | 210 |
| 25 | 226 | 221 |
| 26 | 228 | 223 |
| 27 | 237 | 232 |
| 28 | 241 | 239 |
| 29 | 257 | 255 |
| 30 | 257 | 259 |
| 31 | 276 | 262 |
| 32 | 276 | 263 |
| 33 | 283 | 280 |
| 34 | 287 | 290 |
| 35 | 323 | 316 |
| 36 | 328 | 316 |
| 37 | 349 | 339 |
| 38 | 350 | 339 |
| 39 | 376 | 370 |
| 40 | 378 | 371 |
| 41 | 388 | 383 |
| 42 | 388 | 383 |
| 43 | 397 | 401 |
| 44 | 404 | 408 |
| 45 | 408 | 412 |

Paired in order of frequency, the learned potential's 45 optical modes differ from DFT's by 6 cm⁻¹ in root mean square, and by 14 at most. Above 100 cm⁻¹ the potential is 1.5% lower at the median. Its lowest is 22 cm⁻¹ and its highest 412. Each method is on its own relaxed cell.

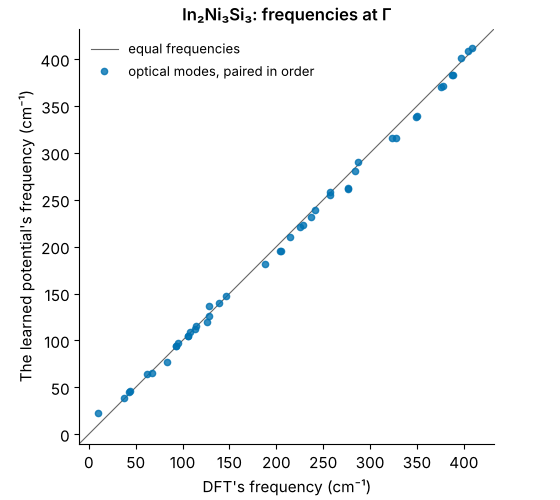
The optical frequencies at Γ of polymorph S33 of In2Ni3Si3, in the learned potential against DFT, paired in order of frequency and not by symmetry. An imaginary frequency is drawn as negative.


```
Our DFT code, r²SCAN+rVV10, a relaxation of the cell and the atoms: 16 atoms (Pmc2_1 at rest), 9×8×3 k-points, 500 eV, 5 s on one NVIDIA H100 GPU
Our DFT code, r²SCAN+rVV10, the forces and stress at rest: 16 atoms (Pmc2_1 at rest), 9×8×3 k-points, 500 eV, 4 s on one NVIDIA H100 GPU
Our DFT code, r²SCAN+rVV10, the forces of a displaced cell: 16 atoms (Pmc2_1 at rest), 9×8×3 k-points, 500 eV, 4 s (median of 32 runs) on one NVIDIA H100 GPU
Our DFT code, r²SCAN+rVV10, the forces of a frozen mode: 16 atoms (Pmc2_1 at rest), 9×8×3 k-points, 500 eV, 4 s (median of 4 runs) on one NVIDIA H100 GPU
Our DFT code, r²SCAN+rVV10, the forces of a frozen mode: 16 atoms (Pmc2_1 at rest), 14×11×4 k-points, 500 eV, 5 s (median of 4 runs) on one NVIDIA H100 GPU
Our DFT code, r²SCAN+rVV10, the forces of a frozen mode: 16 atoms (Pmc2_1 at rest), 9×8×3 k-points, 650 eV, 4 s (median of 4 runs) on one NVIDIA H100 GPU
```

### Limits

Only Γ was calculated, so these modes say nothing of distortions that enlarge the cell. They are harmonic, at 0 K.

### Stability against strain

The relaxed cell was strained in each of the six ways, in both senses, with the atoms held at their fractional places. The stress in GPa, positive in tension, and the forces in eV/Å are from r²SCAN+rVV10 on a mesh of 11×9×3 k-points. Shears are engineering strains, and tensors are listed as xx, yy, zz, yz, xz and xy. Our DFT code returned:

```
strain xx +1%
stress 2.1415 0.8369 1.0196 0.0000 0.0000 0.0000
Si1 0.00000 -0.01752 -0.01557
Si2 0.00000 0.01752 -0.01557
Si3 0.00000 -0.08953 0.02173
Si4 0.00000 0.08953 0.02173
Si5 0.00000 -0.06397 -0.05230
Si6 0.00000 0.06397 -0.05230
Ni1 0.00000 -0.00392 -0.02588
Ni2 0.00000 0.00392 -0.02588
Ni3 0.00000 0.02487 0.02385
Ni4 0.00000 -0.02487 0.02385
Ni5 0.00000 0.07600 0.03830
Ni6 0.00000 -0.07600 0.03830
In1 0.00000 -0.00539 0.01306
In2 0.00000 0.03027 -0.00321
In3 0.00000 -0.03027 -0.00321
In4 0.00000 0.00539 0.01306

strain xx -1%
stress -2.5669 -0.8108 -1.0293 0.0000 0.0000 0.0000
Si1 0.00000 0.03330 0.02729
Si2 0.00000 -0.03330 0.02729
Si3 0.00000 0.04921 -0.04156
Si4 0.00000 -0.04921 -0.04156
Si5 0.00000 0.03798 0.04301
Si6 0.00000 -0.03798 0.04301
Ni1 0.00000 -0.04806 -0.00484
Ni2 0.00000 0.04806 -0.00484
Ni3 0.00000 -0.02534 -0.00842
Ni4 0.00000 0.02534 -0.00842
Ni5 0.00000 -0.07531 -0.01245
Ni6 0.00000 0.07531 -0.01245
In1 0.00000 -0.01896 -0.00817
In2 0.00000 -0.03196 0.00514
In3 0.00000 0.03196 0.00514
In4 0.00000 0.01896 -0.00817

strain yy +1%
stress 0.6704 1.7620 0.7177 0.0000 0.0000 0.0000
Si1 0.00000 0.02016 0.01693
Si2 0.00000 -0.02016 0.01693
Si3 0.00000 0.05127 0.00890
Si4 0.00000 -0.05127 0.00890
Si5 0.00000 -0.04022 -0.01400
Si6 0.00000 0.04022 -0.01400
Ni1 0.00000 -0.11022 -0.00710
Ni2 0.00000 0.11022 -0.00710
Ni3 0.00000 -0.01402 -0.01512
Ni4 0.00000 0.01402 -0.01512
Ni5 0.00000 0.02663 0.02015
Ni6 0.00000 -0.02663 0.02015
In1 0.00000 0.02181 -0.01351
In2 0.00000 0.06118 0.00376
In3 0.00000 -0.06118 0.00376
In4 0.00000 -0.02181 -0.01351

strain yy -1%
stress -0.9809 -1.8417 -0.6928 0.0000 0.0000 0.0000
Si1 0.00000 -0.01217 -0.00693
Si2 0.00000 0.01217 -0.00693
Si3 0.00000 -0.10963 -0.02677
Si4 0.00000 0.10963 -0.02677
Si5 0.00000 0.00679 0.00020
Si6 0.00000 -0.00679 0.00020
Ni1 0.00000 0.06740 -0.02295
Ni2 0.00000 -0.06740 -0.02295
Ni3 0.00000 0.01659 0.03365
Ni4 0.00000 -0.01659 0.03365
Ni5 0.00000 -0.02090 0.00446
Ni6 0.00000 0.02090 0.00446
In1 0.00000 -0.04971 0.02145
In2 0.00000 -0.06678 -0.00310
In3 0.00000 0.06678 -0.00310
In4 0.00000 0.04971 0.02145

strain zz +1%
stress 0.8661 0.7625 2.5478 0.0000 0.0000 0.0000
Si1 0.00000 0.01270 0.01062
Si2 0.00000 -0.01270 0.01062
Si3 0.00000 -0.03099 -0.01983
Si4 0.00000 0.03099 -0.01983
Si5 0.00000 -0.05042 0.02833
Si6 0.00000 0.05042 0.02833
Ni1 0.00000 -0.02864 0.01718
Ni2 0.00000 0.02864 0.01718
Ni3 0.00000 0.01084 0.01501
Ni4 0.00000 -0.01084 0.01501
Ni5 0.00000 0.05183 -0.05375
Ni6 0.00000 -0.05183 -0.05375
In1 0.00000 -0.00755 0.00719
In2 0.00000 -0.00640 -0.00475
In3 0.00000 0.00640 -0.00475
In4 0.00000 0.00755 0.00719

strain zz -1%
stress -1.1907 -0.6477 -2.7980 0.0000 0.0000 0.0000
Si1 0.00000 0.00543 -0.00060
Si2 0.00000 -0.00543 -0.00060
Si3 0.00000 -0.01763 0.00568
Si4 0.00000 0.01763 0.00568
Si5 0.00000 0.01933 -0.04824
Si6 0.00000 -0.01933 -0.04824
Ni1 0.00000 -0.02368 -0.05032
Ni2 0.00000 0.02368 -0.05032
Ni3 0.00000 -0.00809 0.00195
Ni4 0.00000 0.00809 0.00195
Ni5 0.00000 -0.04532 0.08660
Ni6 0.00000 0.04532 0.08660
In1 0.00000 -0.01452 -0.00133
In2 0.00000 0.01174 0.00625
In3 0.00000 -0.01174 0.00625
In4 0.00000 0.01452 -0.00133

strain yz +2%
stress -0.1801 -0.0329 0.0528 0.8983 0.0000 0.0000
Si1 0.00000 0.03540 -0.05317
Si2 0.00000 0.02050 0.06338
Si3 0.00000 0.00549 -0.01229
Si4 0.00000 0.06439 -0.00409
Si5 0.00000 -0.00228 -0.10461
Si6 0.00000 0.02937 0.09282
Ni1 0.00000 0.01981 -0.00132
Ni2 0.00000 0.05467 -0.02674
Ni3 0.00000 -0.05255 0.00086
Ni4 0.00000 -0.05204 0.01234
Ni5 0.00000 -0.03038 0.07631
Ni6 0.00000 -0.02929 -0.05016
In1 0.00000 -0.05885 0.05113
In2 0.00000 0.01688 0.01000
In3 0.00000 0.01176 -0.00727
In4 0.00000 -0.03289 -0.04717

strain yz -2%
stress -0.1801 -0.0329 0.0528 -0.8983 0.0000 0.0000
Si1 0.00000 -0.02050 0.06338
Si2 0.00000 -0.03540 -0.05317
Si3 0.00000 -0.06439 -0.00409
Si4 0.00000 -0.00549 -0.01229
Si5 0.00000 -0.02937 0.09282
Si6 0.00000 0.00228 -0.10461
Ni1 0.00000 -0.05467 -0.02674
Ni2 0.00000 -0.01981 -0.00132
Ni3 0.00000 0.05204 0.01234
Ni4 0.00000 0.05255 0.00086
Ni5 0.00000 0.02929 -0.05016
Ni6 0.00000 0.03038 0.07631
In1 0.00000 0.03289 -0.04717
In2 0.00000 -0.01176 -0.00727
In3 0.00000 -0.01688 0.01000
In4 0.00000 0.05885 0.05113

strain xz +2%
stress -0.2497 0.0300 0.0131 0.0000 1.5874 0.0000
Si1 -0.02112 0.01536 0.00518
Si2 -0.02112 -0.01536 0.00518
Si3 0.03257 -0.02075 -0.00773
Si4 0.03257 0.02075 -0.00773
Si5 -0.06006 -0.01375 -0.00782
Si6 -0.06006 0.01375 -0.00782
Ni1 -0.05686 -0.02984 -0.01377
Ni2 -0.05686 0.02984 -0.01377
Ni3 0.05352 -0.00004 0.00798
Ni4 0.05352 0.00004 0.00798
Ni5 0.04177 0.00018 0.01297
Ni6 0.04177 -0.00018 0.01297
In1 0.02385 -0.01178 0.00186
In2 -0.01367 0.00308 0.00133
In3 -0.01367 -0.00308 0.00133
In4 0.02385 0.01178 0.00186

strain xz -2%
stress -0.2497 0.0299 0.0131 0.0000 -1.5874 0.0000
Si1 0.02112 0.01536 0.00517
Si2 0.02112 -0.01536 0.00517
Si3 -0.03257 -0.02075 -0.00773
Si4 -0.03257 0.02075 -0.00773
Si5 0.06006 -0.01375 -0.00782
Si6 0.06006 0.01375 -0.00782
Ni1 0.05686 -0.02984 -0.01377
Ni2 0.05686 0.02984 -0.01377
Ni3 -0.05352 -0.00004 0.00798
Ni4 -0.05352 0.00004 0.00798
Ni5 -0.04177 0.00018 0.01297
Ni6 -0.04177 -0.00018 0.01297
In1 -0.02385 -0.01178 0.00186
In2 0.01367 0.00308 0.00133
In3 0.01367 -0.00308 0.00133
In4 -0.02385 0.01178 0.00186

strain xy +2%
stress -0.2330 0.0486 0.0049 0.0000 0.0000 1.2118
Si1 -0.08212 0.00322 0.00517
Si2 0.08212 -0.00322 0.00517
Si3 -0.12512 -0.02261 -0.00902
Si4 0.12512 0.02261 -0.00902
Si5 -0.13688 -0.01460 -0.00516
Si6 0.13688 0.01460 -0.00516
Ni1 0.11122 -0.02084 -0.01500
Ni2 -0.11122 0.02084 -0.01500
Ni3 0.03309 0.00225 0.00745
Ni4 -0.03309 -0.00225 0.00745
Ni5 0.14070 0.00371 0.01249
Ni6 -0.14070 -0.00371 0.01249
In1 0.01642 -0.00990 0.00327
In2 0.04144 -0.00121 0.00078
In3 -0.04144 0.00121 0.00078
In4 -0.01642 0.00990 0.00327

strain xy -2%
stress -0.2330 0.0486 0.0049 0.0000 0.0000 -1.2118
Si1 0.08212 0.00322 0.00517
Si2 -0.08212 -0.00322 0.00517
Si3 0.12512 -0.02261 -0.00902
Si4 -0.12512 0.02261 -0.00902
Si5 0.13688 -0.01460 -0.00516
Si6 -0.13688 0.01460 -0.00516
Ni1 -0.11122 -0.02084 -0.01500
Ni2 0.11122 0.02084 -0.01500
Ni3 -0.03309 0.00225 0.00745
Ni4 0.03309 -0.00225 0.00745
Ni5 -0.14070 0.00371 0.01249
Ni6 0.14070 -0.00371 0.01249
In1 -0.01642 -0.00990 0.00327
In2 -0.04144 -0.00121 0.00078
In3 0.04144 0.00121 0.00078
In4 0.01642 0.00990 0.00327
```

With the atoms' shifts, the elastic constants in GPa are:

```
190.1   59.0   86.3    0.0    0.0    0.0
 59.0   99.1   52.9    0.0    0.0    0.0
 86.3   52.9  246.8    0.0    0.0    0.0
  0.0    0.0    0.0   -4.7    0.0    0.0
  0.0    0.0    0.0    0.0   69.5    0.0
  0.0    0.0    0.0    0.0    0.0  -98.5
```

So the strained cells, with the atoms' shifts from these force constants, give a lowest elastic eigenvalue of -197.0 GPa, against a highest of 334.8, with shear constants doubled; that eigenvalue has no error bar and is sensitive to the lowest modes, so stability against strain is undecided.

```
Our DFT code, r²SCAN+rVV10, the stress and forces of a strained cell: 16 atoms (Pmc2_1 at rest), 11×9×3 k-points, 500 eV, 6 s (median of 12 runs) on one NVIDIA H100 GPU
```

## Isotope shifts of the vibrations: polymorph S33 of In2Ni3Si3

The modes are from r²SCAN+rVV10, in our DFT code. The log of the vibrations tells of the occupations.

Changing an isotope changes the masses and leaves the force constants alone, so the shifts show which atoms each line belongs to. The dynamical matrix was built again from the force constants that were calculated for the vibrations at Γ, with each of the elements below in turn given another mass, and modes were paired by the overlap of their eigenvectors. A star marks a pair whose squared overlap is under 0.7, where the new mass mixes neighbouring modes and the shift means little. The masses are physical constants.

| Element | Usual mass (amu) | Substituted mass (amu) |
| --- | --- | --- |
| Si | 28.085 | 29.974 |
| Ni | 58.693 | 61.928 |

| cm⁻¹ | Symmetry | Si's share (%), and shift with ³⁰Si (cm⁻¹) | Ni's share (%), and shift with ⁶²Ni (cm⁻¹) |
| --- | --- | --- | --- |
| 10.0 | A2 | 1, 0.00 | 1, 0.00 |
| 37.9 | A1 | 13, -0.16 | 30, -0.31 |
| 42.5 | B2 | 3, -0.04 | 7, -0.08 |
| 44.4 | B1 | 12, -0.17 | 28, -0.33 |
| 62.2 | B2 | 11, -0.24 | 40, -0.68 |
| 67.3 | A2 | 18, -0.42 | 43, -0.79 |
| 83.1 | A1 | 3, -0.08 | 15, -0.36 |
| 93.4 | B2 | 14, -0.44 | 41, -1.02 |
| 93.5 | B1 | 8, -0.27 | 36, -0.96 |
| 95.2 | A1 | 7, -0.21 | 9, -0.24 |
| 105.5 | A2 | 8, -0.29 | 30, -0.82 |
| 106.1 | B2 | 10, -0.35 | 25, -0.71 |
| 108.1 | A1 | 19, -0.72 | 60, -1.79 |
| 113.5 | B1 | 11, -0.41 | 52, -1.54 |
| 114.5 | A1 | 7, -0.25 | 23, -0.73 |
| 126.0 | A1 | 8, -0.31 | 75, -2.41 |
| 128.3 | A2 | 3, -0.12 | 97, -3.28 |
| 128.7 | B2 | 4, -0.16 | 30, -1.21 |
| 138.5 | B2 | 8, -0.35 | 58, -1.93 |
| 146.6 | A1 | 21, -0.98 | 66, -2.58 |
| 188.4 | A1 | 21, -1.36 | 75, -3.82 |
| 204.0 | B1 | 23, -1.58 | 77, -4.23 |
| 205.4 | A2 | 23, -1.60 | 77, -4.25 |
| 214.5 | B2 | 39, -3.11 | 61, -3.74 |
| 225.7 | B2 | 54, -3.55 | 46, -2.52 |
| 228.1 | A1 | 40, -3.19 | 59, -3.74 |
| 236.7 | A1 | 61, -4.48 | 36, -2.22 |
| 240.7 | B2 | 68, -5.62 | 30, -2.23 |
| 257.2 | B2 | 58, -4.65 | 41, -2.60 |
| 257.4 | A1 | 60, -5.01 | 39, -2.62 |
| 275.9 | A2 | 72, -6.29 | 28, -2.03 |
| 276.2 | B1 | 73, -6.42 | 27, -1.94 |
| 283.5 | A1 | 75, -6.62 | 25, -1.74 |
| 287.4 | B2 | 87, -8.03 | 12, -0.92 |
| 322.9 | B2 | 64, -6.41 | 36, -2.89 |
| 327.7 | A1 | 94, -9.80 | 6, -0.50 |
| 349.2 | B1 | 79, -8.80 | 20, -1.83 |
| 349.8 | A2 | 80, -8.93 | 20, -1.76 |
| 375.7 | B2 | 73, -8.82 | 26, -2.64 |
| 377.7 | A1 | 75, -8.97 | 25, -2.50 |
| 387.5 | B2 | 85, -10.42 | 15, -1.52 |
| 388.2 | A1 | 80, -9.88 | 19, -1.93 |
| 397.1 | A2 | 95, -12.04 | 5, -0.51 |
| 404.5 | B1 | 77, -9.89 | 23, -2.45 |
| 408.3 | B2 | 4, -0.45 | 96, -10.31 |

For a small change of mass, or a mode that the element dominates, and unless the mode mixes with a near one of its own symmetry, a shift is close to ω[√(1 − s(1 − m/m′)) − 1], where m and m′ are the two masses and s is the element's share of the kinetic energy. That is exact for a diatomic molecule, and for any mode to first order in the change of mass. For the mode at 397 cm⁻¹ (A2) with ³⁰Si that is 397.1 × [√(1 − 0.949 × 0.0630) − 1] = -12.06 cm⁻¹, against -12.04 from the whole matrix. The shifts are harmonic, and leave out the change of volume and the disorder of a mixture of isotopes.

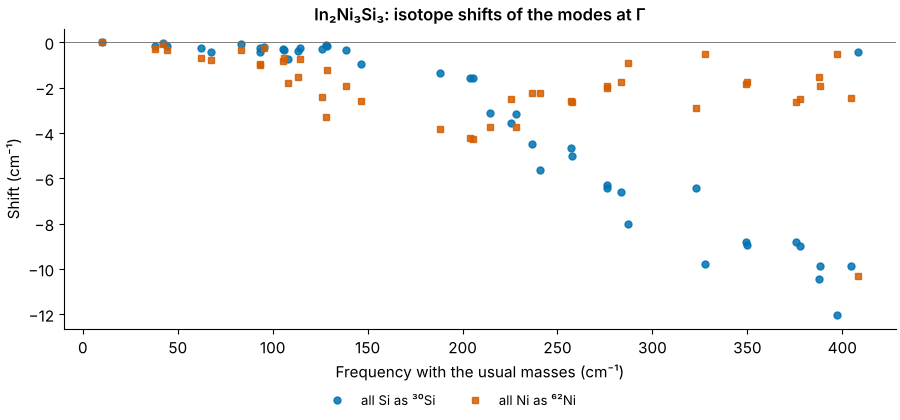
How far each real mode at Γ of polymorph S33 of In2Ni3Si3 moves when all atoms of one element are given another isotope's mass.

## Thermal expansion and heat capacity of polymorph S33

The phonons here are calculated in the learned interatomic potential that was used for the structure search.

### Polymorph S33

The structure (Pmc2_1, 16 atoms) was taken from DFT and relaxed again in the learned potential, since phonons need a structure at rest in the forces that are used. Its volume went from 15.266 to 15.196 Å³ per atom, a change of −0.5%, and the furthest that an atom moved within the cell was 0.105 Å. The conventional cell is then a = 3.758, b = 13.774 and c = 4.697 Å, with α = 90.0°, β = 90.0° and γ = 90.0°.

The force constants come from moving each of the 16 atoms of the primitive cell by ±0.02 Å along three axes, in a supercell of 2736 atoms whose shortest repeat is 36.2 Å. On a mesh of 16×14×4 wave vectors, which avoids Γ, the frequencies reach 13.64 THz and average 6.04 THz. As interpolated, the lowest is imaginary, at 0.20i THz, and the 0.04% of the modes that are imaginary or under 0.1 THz are left out of every sum.

The softest interpolated modes were calculated again in supercells that hold their wave vectors, which are given in the conventional cell's reciprocal axes.

| q | Atoms in the supercell | Lowest mode as interpolated (THz) | Calculated directly (THz) |
| --- | --- | --- | --- |
| (−15/31, −4/31, −14/31) | 496 | 0.22i | 0.19i |
| (1/2, 0, 1/2) | 32 | 0.18i | 0.13i |

The harmonic modes give the following.

| T (K) | Heat capacity at a fixed cell (J/(K mol of atoms)) | Vibrational entropy (J/(K mol of atoms)) |
| --- | --- | --- |
| 50 | 6.82 | 4.24 |
| 100 | 13.76 | 11.26 |
| 150 | 18.00 | 17.72 |
| 200 | 20.40 | 23.26 |
| 250 | 21.80 | 27.98 |
| 300 | 22.65 | 32.03 |
| 350 | 23.21 | 35.57 |
| 400 | 23.59 | 38.70 |
| 450 | 23.86 | 41.49 |
| 500 | 24.05 | 44.01 |
| 600 | 24.32 | 48.43 |
| 700 | 24.48 | 52.19 |
| 800 | 24.58 | 55.46 |
| 900 | 24.65 | 58.36 |
| 1000 | 24.71 | 60.96 |

As a test, six supercells were drawn from the harmonic phonons' own distribution of displacements, with zero-point motion. This is the rms force that the harmonic constants miss in them, as a share of the whole, at the first of 100, 300 and 600 K where it passes 40%. The test's supercell is smaller than the phonons', and has harmonic constants of its own. A large share need not shift an element's mean frequency much.

| T (K) | All atoms of S33 | Si | Ni | In |
| --- | --- | --- | --- | --- |
| 600 | 40% | 37% | 38% | 53% |

Polymorph S33's thermal expansion couldn't be calculated. In the learned potential its stiffness matrix has an eigenvalue of −1.4 GPa, so it doesn't resist every strain and has no expansion to first order. With the force constants interpolated between the supercell's own wave vectors, S33 has imaginary modes down to 0.22i THz, which are left out of any sum that meets them. At q = (−15/31, −4/31, −14/31) in the conventional cell's reciprocal axes, interpolation gives 0.22i THz, and a supercell that holds that wave vector gives 0.19i THz. So the potential has a weak instability there, and values that hang on the lowest modes are unsure. In S33 40% of the rms force at 600 K isn't harmonic, so its values at that temperature and above are rough. No separate long-range electric term is added to the phonons, so the splitting of longitudinal from transverse optical modes is missing at Γ and rough near it. Values above room temperature assume that the phase survives. The electrons' heat capacity is left out.

## Inelastic neutron scattering of polymorph S33

The phonons here are calculated in the learned interatomic potential that was used for the structure search.

A neutron that creates a phonon loses that phonon's energy, so the scattering at each momentum transfer Q maps the spectrum. For one mode of angular frequency ω and eigenvector e, the strength is |Σ b·exp(−Q·U·Q/2)·(Q·e)/√m|²·(n + 1)·ħ/(2ω). Σ runs over the primitive cell's N atoms, b is the natural element's coherent scattering length in pymatgen's table, U the atom's mean square displacement, m its mass and n the mode's occupation. The dynamical matrix is taken at Q with the atoms' positions in its phases, so e already holds the phase factor through which the atoms interfere. S(Q, E) is the sum of the strengths in an energy bin, averaged over the directions of Q, and divided by N and by the bin's width. Modes under 0.1 THz are left out.

### Polymorph S33

The phonons are the learned potential's, from a supercell of 2736 atoms. In each of 40 shells of Q, 0.25 1/Å thick, 100 vectors were drawn at random. The table gives S(Q, E) in thousandths of fm² per meV and atom, averaged over ranges of Q in 1/Å. Empty rows are skipped. Below the optical modes the scattering comes from few of the vectors, and is the least sure. Warming fills the low modes, but its thermal factor also weakens every one-phonon line, so the warm spectrum can lie under the cold one at high energies.

| Energy (meV) | 20 K, Q 0 to 2 | 20 K, Q 2 to 4 | 20 K, Q 4 to 6 | 20 K, Q 6 to 8 | 20 K, Q 8 to 10 | 300 K, Q 2 to 10 |
| --- | --- | --- | --- | --- | --- | --- |
| 0.0 to 1.5 | 0.5 | 20.3 | 34.0 | 72.3 | 109.9 | 348.0 |
| 1.5 to 2.9 | 1.0 | 19.7 | 39.0 | 60.4 | 126.6 | 279.4 |
| 2.9 to 4.4 | 1.2 | 22.8 | 50.6 | 92.3 | 141.3 | 218.9 |
| 4.4 to 5.9 | 1.1 | 18.5 | 34.9 | 73.7 | 118.0 | 173.6 |
| 5.9 to 7.3 | 2.0 | 34.0 | 78.1 | 132.3 | 223.3 | 282.2 |
| 7.3 to 8.8 | 3.1 | 46.0 | 117.3 | 196.3 | 310.7 | 372.3 |
| 8.8 to 10.3 | 2.4 | 33.8 | 81.9 | 139.4 | 226.0 | 238.8 |
| 10.3 to 11.7 | 2.4 | 33.0 | 70.5 | 128.3 | 201.5 | 197.5 |
| 11.7 to 13.2 | 2.9 | 42.7 | 87.5 | 178.5 | 278.1 | 249.5 |
| 13.2 to 14.7 | 2.8 | 41.7 | 93.6 | 158.7 | 267.2 | 229.9 |
| 14.7 to 16.1 | 3.8 | 62.9 | 152.7 | 276.4 | 421.6 | 356.7 |
| 16.1 to 17.6 | 3.0 | 40.9 | 96.3 | 177.7 | 269.5 | 218.2 |
| 17.6 to 19.1 | 1.9 | 29.4 | 63.4 | 121.7 | 179.5 | 139.9 |
| 19.1 to 20.5 | 1.7 | 26.7 | 62.9 | 108.2 | 166.4 | 123.1 |
| 20.5 to 22.0 | 1.8 | 21.3 | 47.6 | 88.5 | 148.0 | 99.1 |
| 22.0 to 23.5 | 1.7 | 20.3 | 47.5 | 80.4 | 138.7 | 89.6 |
| 23.5 to 24.9 | 2.8 | 23.6 | 60.9 | 108.7 | 192.3 | 114.6 |
| 24.9 to 26.4 | 2.4 | 19.9 | 53.1 | 102.8 | 163.5 | 97.8 |
| 26.4 to 27.9 | 2.0 | 17.7 | 46.1 | 85.2 | 140.9 | 80.2 |
| 27.9 to 29.3 | 2.1 | 16.7 | 42.4 | 83.4 | 125.6 | 73.6 |
| 29.3 to 30.8 | 2.1 | 12.6 | 36.3 | 66.7 | 103.0 | 59.5 |
| 30.8 to 32.3 | 2.9 | 16.0 | 46.7 | 86.5 | 123.1 | 72.6 |
| 32.3 to 33.7 | 1.2 | 8.5 | 21.9 | 39.1 | 67.4 | 35.6 |
| 33.7 to 35.2 | 2.8 | 11.5 | 37.8 | 65.6 | 96.0 | 54.0 |
| 35.2 to 36.7 | 1.7 | 7.2 | 20.5 | 40.7 | 52.6 | 30.9 |
| 36.7 to 38.1 | 1.3 | 5.4 | 16.1 | 29.3 | 46.9 | 24.2 |
| 38.1 to 39.6 | 2.2 | 7.7 | 23.8 | 49.3 | 62.9 | 35.4 |
| 39.6 to 41.1 | 1.8 | 5.6 | 16.4 | 31.5 | 45.4 | 24.1 |
| 41.1 to 42.6 | 2.3 | 6.9 | 19.9 | 37.5 | 54.7 | 28.4 |
| 42.6 to 44.0 | 0.5 | 1.5 | 6.0 | 11.0 | 14.2 | 8.0 |
| 44.0 to 45.5 | 0.3 | 1.7 | 4.2 | 8.8 | 14.0 | 6.9 |
| 45.5 to 47.0 | 2.8 | 9.3 | 29.4 | 58.7 | 85.4 | 41.8 |
| 47.0 to 48.4 | 2.5 | 5.0 | 20.4 | 42.0 | 64.1 | 30.5 |
| 48.4 to 49.9 | 0.1 | 0.3 | 0.7 | 1.6 | 1.6 | 1.0 |
| 49.9 to 51.4 | 0.9 | 1.7 | 7.4 | 11.6 | 15.6 | 8.3 |
| 51.4 to 52.8 | 1.1 | 2.7 | 9.6 | 19.7 | 26.4 | 13.4 |
| 52.8 to 54.3 | 0.7 | 0.8 | 4.9 | 8.3 | 12.1 | 6.0 |
| 54.3 to 55.8 | 0.4 | 0.5 | 3.7 | 6.3 | 9.5 | 4.5 |
| 55.8 to 57.2 | 0.2 | 0.2 | 1.5 | 2.9 | 3.5 | 1.8 |

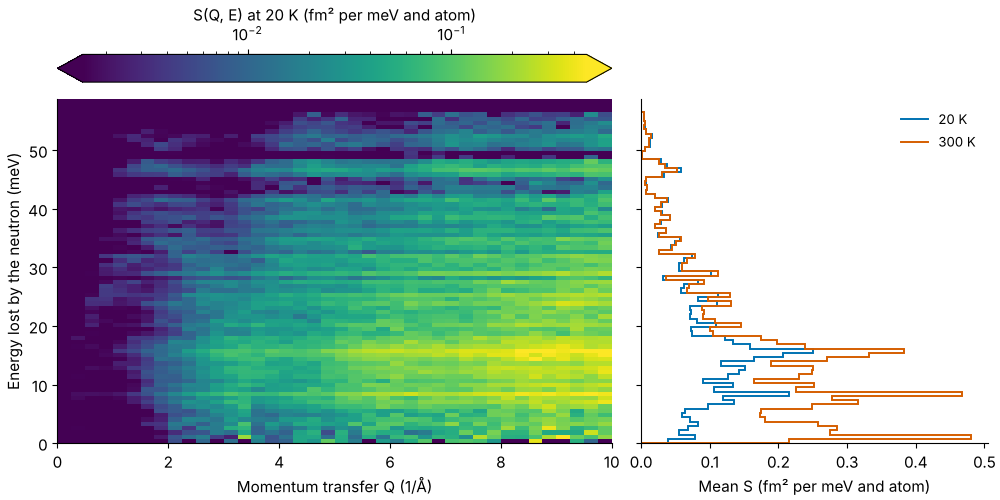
The coherent one-phonon scattering by a powder of S33 at 20 K (left, on a logarithmic scale), and its mean over Q from 2 to 10 1/Å at two temperatures (right). The speckle comes from sampling 100 vectors in each shell of Q.

These are the peaks of the mean spectrum at 20 K. A peak is a bin, 0.73 meV wide, that stands over three combined standard errors above the dip between it and any higher one. The search starts after the first bin that lies wholly above 0.1 THz, and at most the ten highest are listed.

| Energy (meV) | THz | S (fm² per meV and atom) | Standard error of S over ten batches of directions |
| --- | --- | --- | --- |
| 3.3 | 0.80 | 0.0830 | ±0.0044 |
| 8.4 | 2.04 | 0.2153 | ±0.0052 |
| 9.9 | 2.39 | 0.1341 | ±0.0032 |
| 12.8 | 3.10 | 0.1512 | ±0.0045 |
| 15.8 | 3.81 | 0.2496 | ±0.0041 |
| 20.2 | 4.88 | 0.1091 | ±0.0041 |
| 23.8 | 5.77 | 0.1103 | ±0.0047 |
| 25.3 | 6.12 | 0.1113 | ±0.0050 |
| 27.5 | 6.65 | 0.0830 | ±0.0022 |
| 29.0 | 7.01 | 0.1017 | ±0.0031 |

### Limits

As a test, six supercells were drawn from the harmonic phonons' own distribution of displacements, with zero-point motion. This is the rms force that the harmonic constants miss in them, as a share of the whole, at the first of 100, 300 and 600 K where it passes 40%. The test's supercell is smaller than the phonons', and has harmonic constants of its own. A large share need not shift an element's mean frequency much.

| T (K) | All atoms of S33 | Si | Ni | In |
| --- | --- | --- | --- | --- |
| 600 | 40% | 37% | 38% | 53% |

The bars cover the sampling alone. Incoherent scattering, absorption, scattering by several phonons and the modes' widths are left out, as is which Q and E an instrument can reach. With the force constants interpolated between the supercell's own wave vectors, S33 has imaginary modes down to 0.22i THz, which are left out of any sum that meets them. At q = (−15/31, −4/31, −14/31) in the conventional cell's reciprocal axes, interpolation gives 0.22i THz, and a supercell that holds that wave vector gives 0.19i THz. So the potential has a weak instability there, and values that hang on the lowest modes are unsure. In S33 40% of the rms force at 600 K isn't harmonic, so its values at that temperature and above are rough. No separate long-range electric term is added to the phonons, so the splitting of longitudinal from transverse optical modes is missing at Γ and rough near it. Neutrons are strongly absorbed by natural In, and that absorption is left out.

## Powder patterns and thermal motion of polymorph S33

DFT here is VASP in r²SCAN+rVV10.

The phonons here are calculated in the learned interatomic potential that was used for the structure search.

A powder pattern is how a laboratory would recognise the phase. The lines' places follow from the cell by Bragg's law, λ = 2d sin θ, and their strengths from the structure factor F = Σ f·exp(−2π² g·U·g)·exp(2πi g·r), summed over the atoms. Here g is the reciprocal vector of length 1/d, r an atom's place, U its tensor of mean square displacements, and f its scattering strength. For X-rays f starts at the atomic number and falls with sin θ/λ, and for neutrons it's a fixed length, which doesn't grow with the atomic number. Both come from standard tables for neutral, natural atoms. The wavelength is set to λ = 1.5406 Å (copper Kα₁) throughout.

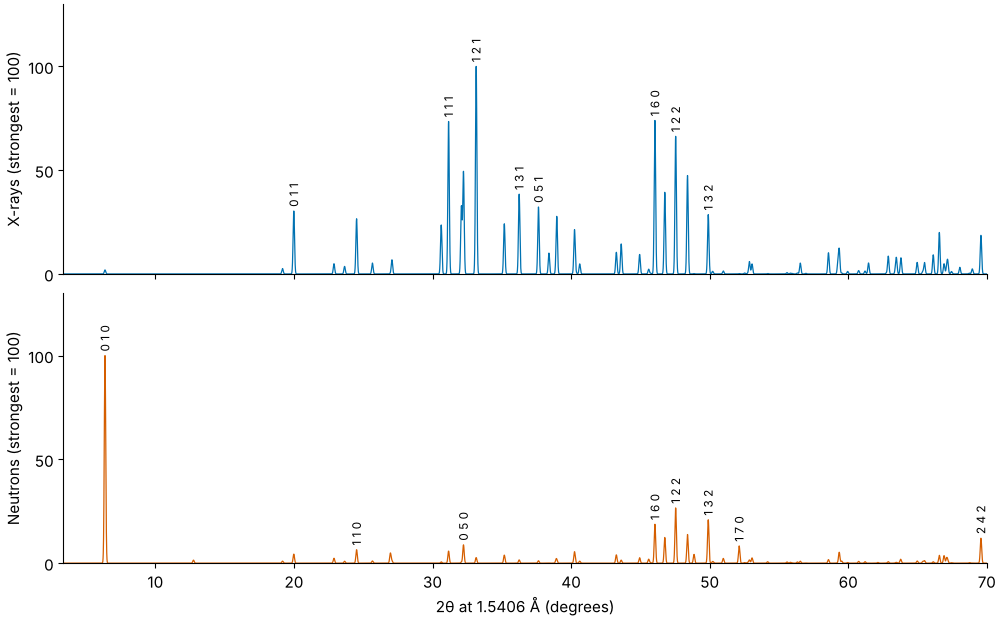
The calculated powder pattern of S33, for X-rays (top) and neutrons (bottom). Lines are given a full width of 0.12°, and some strong peaks are labelled, in the conventional cell of S33, by the reflection that adds the most at their top.

### Polymorph S33

DFT's static cell, in Pmc2_1, has a = 3.758, b = 13.874 and c = 4.684 Å, with α = 90.0°, β = 90.0° and γ = 90.0°. No thermal expansion could be calculated for it, so that cell is used, and a warm sample's lines would shift.

#### Thermal motion

An atom of mass m has U = Σ E·e·e*/(m·ω²), averaged over the mesh's wave vectors and summed over the branches, where E is a mode's energy with its zero-point part and e the atom's part of its eigenvector. These come from the learned potential's harmonic phonons, on a mesh of 16×14×4. A finite mesh misses a little of the longest waves' motion. At 300 K the distinct sites have the following, in Å², with B = 8π²U for the mean.

| Element and Wyckoff letter | x | y | z | Least U | Middle | Greatest | Mean U | B |
| --- | --- | --- | --- | --- | --- | --- | --- | --- |
| Si b | 0.5000 | 0.5547 | 0.1841 | 0.0041 | 0.0073 | 0.0111 | 0.0075 | 0.59 |
| Si a | 0.0000 | 0.3500 | 0.2228 | 0.0046 | 0.0071 | 0.0076 | 0.0064 | 0.51 |
| Si b | 0.5000 | 0.7322 | 0.4361 | 0.0057 | 0.0067 | 0.0101 | 0.0075 | 0.59 |
| Ni a | 0.0000 | 0.6609 | 0.2287 | 0.0054 | 0.0072 | 0.0078 | 0.0068 | 0.54 |
| Ni a | 0.0000 | 0.4999 | 0.9518 | 0.0034 | 0.0077 | 0.0082 | 0.0064 | 0.51 |
| Ni b | 0.5000 | 0.2795 | 0.4225 | 0.0060 | 0.0065 | 0.0191 | 0.0105 | 0.83 |
| In b | 0.5000 | 0.0763 | 0.1381 | 0.0124 | 0.0160 | 0.0879 | 0.0388 | 3.06 |
| In a | 0.0000 | 0.1425 | 0.6187 | 0.0120 | 0.0123 | 0.0418 | 0.0220 | 1.74 |

| T (K) | Mean U of Si | Mean U of Ni | Mean U of In |
| --- | --- | --- | --- |
| 0 | 0.0025 | 0.0019 | 0.0024 |
| 100 | 0.0034 | 0.0032 | 0.0104 |
| 200 | 0.0051 | 0.0055 | 0.0204 |
| 300 | 0.0071 | 0.0079 | 0.0304 |
| 400 | 0.0093 | 0.0104 | 0.0405 |
| 600 | 0.0136 | 0.0155 | 0.0606 |
| 900 | 0.0202 | 0.0232 | 0.0909 |

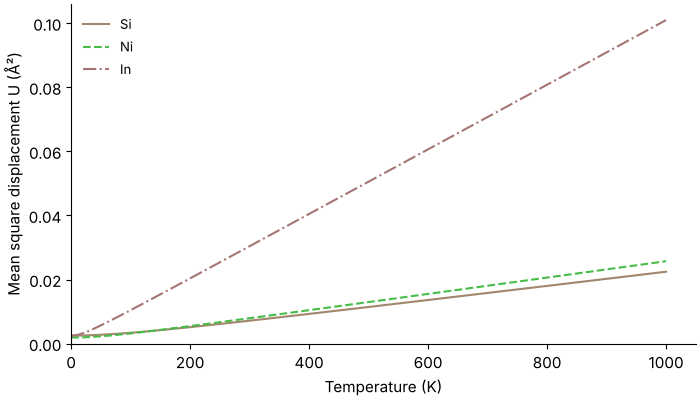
The harmonic mean square displacement along one direction in S33, averaged over directions and over each element's atoms. What remains at 0 K is zero-point motion.

#### The strongest X-ray line, worked through

For 1 2 1, d = 2.7002 Å, so 2θ = 33.15° and sin θ/λ = 0.1852 per Å. Each element's sum is over its atoms in the calculated cell of 16, and holds their phases and thermal factors.

| Element | f (electrons) | Sum, real part | Imaginary part |
| --- | --- | --- | --- |
| Si | 9.97 | 3.153 | −0.422 |
| Ni | 22.67 | −2.079 | −0.397 |
| In | 40.51 | 2.334 | −2.267 |

Adding f times each sum gives |F| = 131.4 electrons. The line's strength is |F|² times the number of equivalent reflections, 8, times the Lorentz and polarisation factor (1 + cos²2θ)/(sin²θ·cos θ) = 21.8. Neutrons have the same form without the factor 1 + cos²2θ.

#### Lines

From 2θ = 3.1° to 70°, 65 distinct reflections reach 1% of the strongest for X-rays or for neutrons. Reflections that overlap are listed apart.

| h k l | d (Å) | 2θ (°) | Equivalents | X-ray F (electrons) | X-ray strength (strongest = 100) | Neutron F (fm) | Neutron strength (strongest = 100) |
| --- | --- | --- | --- | --- | --- | --- | --- |
| 0 1 0 | 13.8742 | 6.37 | 2 | 6.7 | 1.9 | 36.6 | 100.0 |
| 0 2 0 | 6.9371 | 12.75 | 2 | 0.8 | 0.0 | 8.8 | 1.5 |
| 0 3 0 | 4.6247 | 19.18 | 2 | 23.8 | 2.6 | 10.8 | 1.0 |
| 0 1 1 | 4.4382 | 19.99 | 4 | 60.0 | 30.3 | 16.8 | 4.3 |
| 0 2 1 | 3.8821 | 22.89 | 4 | 27.8 | 4.9 | 14.1 | 2.4 |
| 1 0 0 | 3.7582 | 23.65 | 2 | 34.9 | 3.6 | 12.9 | 0.9 |
| 1 1 0 | 3.6275 | 24.52 | 4 | 69.4 | 26.6 | 25.0 | 6.5 |
| 0 4 0 | 3.4685 | 25.66 | 2 | 45.8 | 5.3 | 14.8 | 1.1 |
| 1 2 0 | 3.3044 | 26.96 | 4 | 7.0 | 0.2 | 23.6 | 4.8 |
| 0 3 1 | 3.2911 | 27.07 | 4 | 39.0 | 6.8 | 10.9 | 1.0 |
| 1 3 0 | 2.9166 | 30.63 | 4 | 82.9 | 23.6 | 9.5 | 0.6 |
| 1 1 1 | 2.8681 | 31.16 | 8 | 105.3 | 73.5 | 21.0 | 5.8 |
| 0 4 1 | 2.7876 | 32.08 | 4 | 101.8 | 32.2 | 8.9 | 0.5 |
| 0 5 0 | 2.7748 | 32.23 | 2 | 178.5 | 49.1 | 53.4 | 8.8 |
| 1 2 1 | 2.7002 | 33.15 | 8 | 131.4 | 100.0 | 15.1 | 2.7 |
| 1 4 0 | 2.5489 | 35.18 | 4 | 97.4 | 24.2 | 27.1 | 3.9 |
| 1 3 1 | 2.4759 | 36.25 | 8 | 89.8 | 38.5 | 12.5 | 1.6 |
| 0 5 1 | 2.3874 | 37.65 | 4 | 121.3 | 32.3 | 15.7 | 1.1 |
| 0 0 2 | 2.3422 | 38.40 | 2 | 97.8 | 10.0 | 5.5 | 0.1 |
| 0 6 0 | 2.3124 | 38.92 | 2 | 31.1 | 1.0 | 24.8 | 1.3 |
| 0 1 2 | 2.3095 | 38.97 | 4 | 115.5 | 27.1 | 16.3 | 1.2 |
| 1 4 1 | 2.2389 | 40.25 | 8 | 75.1 | 21.3 | 25.9 | 5.5 |
| 0 2 2 | 2.2191 | 40.62 | 4 | 51.1 | 4.8 | 15.3 | 0.9 |
| 0 3 2 | 2.0895 | 43.27 | 4 | 80.5 | 10.4 | 33.1 | 4.0 |
| 0 6 1 | 2.0735 | 43.62 | 4 | 95.6 | 14.5 | 20.1 | 1.5 |
| 1 5 1 | 2.0152 | 44.95 | 8 | 56.4 | 9.4 | 19.6 | 2.6 |
| 1 0 2 | 1.9878 | 45.60 | 4 | 40.0 | 2.3 | 24.0 | 1.9 |
| 1 6 0 | 1.9694 | 46.05 | 4 | 229.9 | 73.9 | 75.3 | 18.5 |
| 0 4 2 | 1.9411 | 46.76 | 4 | 170.7 | 39.4 | 62.4 | 12.4 |
| 1 2 2 | 1.9109 | 47.55 | 8 | 159.7 | 66.3 | 65.7 | 26.6 |
| 2 0 0 | 1.8791 | 48.40 | 2 | 275.6 | 47.4 | 96.0 | 13.8 |
| 2 1 0 | 1.8621 | 48.87 | 4 | 11.9 | 0.2 | 37.9 | 4.2 |
| 1 3 2 | 1.8262 | 49.90 | 8 | 106.6 | 26.5 | 59.4 | 20.0 |
| 0 7 1 | 1.8254 | 49.92 | 4 | 44.5 | 2.3 | 18.4 | 1.0 |
| 1 6 1 | 1.8155 | 50.21 | 8 | 22.4 | 1.2 | 10.5 | 0.6 |
| 0 5 2 | 1.7898 | 50.98 | 4 | 35.9 | 1.4 | 28.8 | 2.3 |
| 1 7 0 | 1.7532 | 52.13 | 4 | 13.1 | 0.2 | 56.1 | 8.3 |
| 2 1 1 | 1.7304 | 52.87 | 8 | 54.0 | 6.0 | 17.2 | 1.5 |
| 1 4 2 | 1.7246 | 53.06 | 8 | 48.7 | 4.8 | 22.1 | 2.5 |
| 0 8 1 | 1.6264 | 56.54 | 4 | 77.2 | 5.2 | 20.0 | 0.9 |
| 1 8 0 | 1.5747 | 58.57 | 4 | 112.3 | 10.2 | 27.8 | 1.7 |
| 2 4 1 | 1.5581 | 59.26 | 8 | 58.0 | 5.3 | 6.8 | 0.2 |
| 2 5 0 | 1.5559 | 59.35 | 4 | 119.9 | 11.3 | 49.2 | 5.2 |
| 0 9 0 | 1.5416 | 59.96 | 2 | 56.0 | 1.2 | 17.1 | 0.3 |
| 0 2 3 | 1.5233 | 60.75 | 4 | 46.6 | 1.6 | 20.2 | 0.8 |
| 0 7 2 | 1.5130 | 61.21 | 4 | 43.5 | 1.4 | 18.5 | 0.7 |
| 1 6 2 | 1.5074 | 61.46 | 8 | 60.3 | 5.3 | 3.6 | 0.1 |
| 2 5 1 | 1.4766 | 62.89 | 8 | 78.7 | 8.6 | 13.3 | 0.7 |
| 2 0 2 | 1.4657 | 63.41 | 4 | 56.0 | 2.1 | 8.1 | 0.1 |
| 0 9 1 | 1.4643 | 63.48 | 4 | 101.8 | 7.0 | 12.8 | 0.3 |
| 2 6 0 | 1.4583 | 63.77 | 4 | 42.5 | 1.2 | 26.1 | 1.3 |
| 2 1 2 | 1.4576 | 63.81 | 8 | 71.3 | 6.8 | 13.1 | 0.7 |
| 1 1 3 | 1.4342 | 64.97 | 8 | 58.7 | 4.4 | 9.5 | 0.3 |
| 2 2 2 | 1.4340 | 64.98 | 8 | 29.8 | 1.1 | 13.5 | 0.7 |
| 1 9 0 | 1.4263 | 65.38 | 4 | 41.6 | 1.1 | 20.8 | 0.8 |
| 0 4 3 | 1.4238 | 65.50 | 4 | 93.0 | 5.5 | 25.2 | 1.2 |
| 1 2 3 | 1.4118 | 66.14 | 8 | 86.2 | 9.2 | 13.3 | 0.6 |
| 1 7 2 | 1.4035 | 66.57 | 8 | 127.9 | 20.0 | 32.2 | 3.8 |
| 2 3 2 | 1.3972 | 66.91 | 8 | 63.8 | 4.9 | 31.6 | 3.6 |
| 0 8 2 | 1.3938 | 67.10 | 4 | 69.2 | 2.9 | 35.5 | 2.3 |
| 2 6 1 | 1.3924 | 67.18 | 8 | 70.5 | 6.0 | 18.7 | 1.3 |
| 0 10 0 | 1.3874 | 67.45 | 2 | 62.8 | 1.2 | 14.9 | 0.2 |
| 1 3 3 | 1.3766 | 68.05 | 8 | 52.3 | 3.2 | 2.4 | 0.0 |
| 0 5 3 | 1.3608 | 68.95 | 4 | 65.4 | 2.4 | 4.8 | 0.0 |
| 2 4 2 | 1.3501 | 69.58 | 8 | 129.2 | 18.6 | 59.2 | 12.0 |

### Limits

As a test, six supercells were drawn from the harmonic phonons' own distribution of displacements, with zero-point motion. This is the rms force that the harmonic constants miss in them, as a share of the whole, at the first of 100, 300 and 600 K where it passes 40%. The test's supercell is smaller than the phonons', and has harmonic constants of its own. A large share need not shift an element's mean frequency much.

| T (K) | All atoms of S33 | Si | Ni | In |
| --- | --- | --- | --- | --- |
| 600 | 40% | 37% | 38% | 53% |

Texture, absorption, anomalous scattering and diffuse scattering are left out. No thermal expansion could be calculated for S33, so its cell is the static one, and a warm sample's lines would shift. Neutrons are strongly absorbed by natural In, and that absorption is left out. With the force constants interpolated between the supercell's own wave vectors, S33 has imaginary modes down to 0.22i THz, which are left out of any sum that meets them. At q = (−15/31, −4/31, −14/31) in the conventional cell's reciprocal axes, interpolation gives 0.22i THz, and a supercell that holds that wave vector gives 0.19i THz. So the potential has a weak instability there, and values that hang on the lowest modes are unsure. In S33 40% of the rms force at 600 K isn't harmonic, so its values at that temperature and above are rough. No separate long-range electric term is added to the phonons, so the splitting of longitudinal from transverse optical modes is missing at Γ and rough near it.

DFT did not finish relaxing S33, so its peaks' angles, and their shifts in the learned potential's cell, are for a cell that isn't at DFT's minimum.

## Local structure and the atoms' vibrations of polymorph S33

The phonons here are calculated in the learned interatomic potential that was used for the structure search.

Total scattering and X-ray absorption fine structure see distances between atoms, blurred by vibration. Neighbours tend to move together, so the blur is less than their separate motions would give. For two atoms joined by the unit vector d, the mean square relative displacement is σ² = d·U₁·d + d·U₂·d − 2⟨(d·u₁)(d·u₂)⟩, where U is an atom's own mean square displacement and the last term is summed over all the phonons with their phases.

### Polymorph S33

The phonons are the learned potential's, from a supercell of 2736 atoms and a mesh of 16×14×4 wave vectors. Distances are those of its static structure, with no thermal expansion.

#### Near contacts

Each row is a set of contacts that symmetry makes equal, in the first shell of its two elements. Two elements are listed if their shortest distance is within 1.25 times the larger of their nearest-neighbour distances. A shell ends at the widest gap in their distances that begins within 1.35 times the shortest. σ² is in Å². The last column is the share of the two atoms' separate motion at 300 K that their moving together removes.

| Pair | Length (Å) | In the primitive cell | σ² at 20 K | σ² at 100 K | σ² at 200 K | σ² at 300 K | σ² at 450 K | σ² at 600 K | Correlation |
| --- | --- | --- | --- | --- | --- | --- | --- | --- | --- |
| Si–Si | 2.581 | 4 | 0.0039 | 0.0043 | 0.0055 | 0.0072 | 0.0100 | 0.0130 | 48% |
| Si–Si | 2.743 | 2 | 0.0047 | 0.0053 | 0.0072 | 0.0098 | 0.0139 | 0.0182 | 44% |
| Si–Si | 2.763 | 2 | 0.0055 | 0.0068 | 0.0102 | 0.0142 | 0.0205 | 0.0269 | 20% |
| Si–Ni | 2.290 | 2 | 0.0028 | 0.0030 | 0.0037 | 0.0048 | 0.0067 | 0.0087 | 61% |
| Si–Ni | 2.302 | 4 | 0.0028 | 0.0031 | 0.0040 | 0.0053 | 0.0073 | 0.0095 | 55% |
| Si–Ni | 2.338 | 2 | 0.0028 | 0.0031 | 0.0040 | 0.0052 | 0.0072 | 0.0093 | 49% |
| Si–Ni | 2.343 | 4 | 0.0032 | 0.0035 | 0.0047 | 0.0062 | 0.0088 | 0.0115 | 58% |
| Si–Ni | 2.347 | 4 | 0.0032 | 0.0036 | 0.0048 | 0.0065 | 0.0091 | 0.0119 | 55% |
| Si–Ni | 2.363 | 4 | 0.0032 | 0.0036 | 0.0050 | 0.0067 | 0.0095 | 0.0123 | 48% |
| Si–Ni | 2.365 | 2 | 0.0030 | 0.0034 | 0.0045 | 0.0060 | 0.0084 | 0.0109 | 41% |
| Si–Ni | 2.369 | 2 | 0.0033 | 0.0036 | 0.0049 | 0.0066 | 0.0093 | 0.0122 | 55% |
| Si–Ni | 2.404 | 4 | 0.0034 | 0.0039 | 0.0055 | 0.0075 | 0.0107 | 0.0140 | 45% |
| Si–Ni | 2.411 | 2 | 0.0033 | 0.0039 | 0.0055 | 0.0074 | 0.0105 | 0.0138 | 39% |
| Si–Ni | 2.436 | 2 | 0.0036 | 0.0042 | 0.0060 | 0.0081 | 0.0116 | 0.0152 | 43% |
| Si–Ni | 2.732 | 2 | 0.0069 | 0.0118 | 0.0207 | 0.0303 | 0.0448 | 0.0595 | −4% |
| In–Si | 2.816 | 2 | 0.0037 | 0.0049 | 0.0076 | 0.0108 | 0.0157 | 0.0206 | 51% |
| In–Si | 2.951 | 4 | 0.0040 | 0.0066 | 0.0111 | 0.0160 | 0.0235 | 0.0311 | 35% |
| In–Si | 3.458 | 2 | 0.0047 | 0.0097 | 0.0173 | 0.0253 | 0.0375 | 0.0498 | 19% |
| Ni–Ni | 2.348 | 2 | 0.0018 | 0.0019 | 0.0023 | 0.0030 | 0.0041 | 0.0053 | 58% |
| Ni–Ni | 2.469 | 2 | 0.0023 | 0.0026 | 0.0036 | 0.0048 | 0.0069 | 0.0090 | 64% |
| Ni–Ni | 2.535 | 4 | 0.0027 | 0.0032 | 0.0047 | 0.0065 | 0.0094 | 0.0123 | 59% |
| Ni–Ni | 2.554 | 2 | 0.0027 | 0.0033 | 0.0048 | 0.0067 | 0.0097 | 0.0128 | 51% |
| In–Ni | 2.806 | 4 | 0.0037 | 0.0066 | 0.0118 | 0.0173 | 0.0257 | 0.0341 | 38% |
| In–Ni | 2.808 | 2 | 0.0032 | 0.0051 | 0.0088 | 0.0128 | 0.0189 | 0.0251 | 35% |
| In–Ni | 3.020 | 2 | 0.0053 | 0.0113 | 0.0212 | 0.0314 | 0.0468 | 0.0623 | 4% |
| In–In | 3.070 | 4 | 0.0033 | 0.0065 | 0.0121 | 0.0178 | 0.0266 | 0.0353 | 74% |
| In–In | 3.112 | 2 | 0.0031 | 0.0056 | 0.0102 | 0.0150 | 0.0223 | 0.0297 | 48% |
| In–In | 3.198 | 4 | 0.0040 | 0.0094 | 0.0177 | 0.0263 | 0.0392 | 0.0522 | 62% |
| In–In | 3.474 | 4 | 0.0051 | 0.0144 | 0.0278 | 0.0414 | 0.0619 | 0.0824 | 12% |
| In–In | 3.758 | 2 | 0.0187 | 0.0798 | 0.1586 | 0.2377 | 0.3563 | 0.4750 | −39% |
| In–In | 3.758 | 2 | 0.0035 | 0.0072 | 0.0135 | 0.0199 | 0.0297 | 0.0395 | 17% |

Where a shell is narrow, a measurement sees its thermal σ² and the static variance of its lengths added together. By kind, and split at any gap of over 0.2 Å, these are:

| Pair | Contacts in the primitive cell | Mean length (Å) | Static variance (Å²) | Thermal σ² at 20 K (Å²) | At 300 K | Range of lengths (Å) | Range of σ² at 300 K |
| --- | --- | --- | --- | --- | --- | --- | --- |
| Si–Si | 8 | 2.667 | 0.0074 | 0.0045 | 0.0096 | 2.581 to 2.763 | 0.0072 to 0.0142 |
| Si–Ni from 2.29 Å | 32 | 2.358 | 0.0016 | 0.0032 | 0.0064 | 2.290 to 2.436 | 0.0048 to 0.0081 |
| Si–Ni from 2.73 Å | 2 | 2.732 | 0.0000 | 0.0069 | 0.0303 | 2.732 to 2.732 | 0.0303 to 0.0303 |
| In–Si from 2.82 Å | 6 | 2.906 | 0.0041 | 0.0039 | 0.0143 | 2.816 to 2.951 | 0.0108 to 0.0160 |
| In–Si from 3.46 Å | 2 | 3.458 | 0.0000 | 0.0047 | 0.0253 | 3.458 to 3.458 | 0.0253 to 0.0253 |
| Ni–Ni | 10 | 2.488 | 0.0057 | 0.0024 | 0.0055 | 2.348 to 2.554 | 0.0030 to 0.0067 |
| In–Ni from 2.81 Å | 6 | 2.807 | 0.0000 | 0.0035 | 0.0158 | 2.806 to 2.808 | 0.0128 to 0.0173 |
| In–Ni from 3.02 Å | 2 | 3.020 | 0.0000 | 0.0053 | 0.0314 | 3.020 to 3.020 | 0.0314 to 0.0314 |
| In–In from 3.07 Å | 10 | 3.130 | 0.0034 | 0.0035 | 0.0206 | 3.070 to 3.198 | 0.0150 to 0.0263 |
| In–In from 3.47 Å | 4 | 3.474 | 0.0000 | 0.0051 | 0.0414 | 3.474 to 3.474 | 0.0414 to 0.0414 |
| In–In from 3.76 Å | 4 | 3.758 | 0.0000 | 0.0111 | 0.1288 | 3.758 to 3.758 | 0.0199 to 0.2377 |

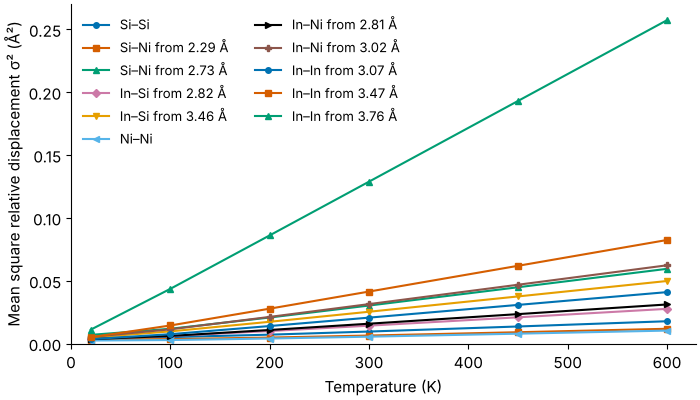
The mean σ² of each kind of near contact in S33. A stiff bond has a small value that rises slowly.

#### Pair distribution

Every pair within 13.5 Å adds a Gaussian of variance σ² at its distance. With ρᵢⱼ(r) the pairs of two elements per Å and per atom, each counted from both of its atoms, ρ the atoms per Å³ and w an element's weight, G(r) = Σ wᵢ·wⱼ·ρᵢⱼ(r)/(⟨w⟩²·r) − 4πr·ρ. Here ρ = 1/15.196. For X-rays w is taken as the atomic number, and for neutrons it is the natural element's scattering length in pymatgen's table. At 300 K, in 1/Å²:

| r (Å) | X-rays | neutrons |
| --- | --- | --- |
| 1.20 | −0.99 | −0.99 |
| 1.30 | −1.08 | −1.08 |
| 1.40 | −1.16 | −1.16 |
| 1.50 | −1.24 | −1.24 |
| 1.60 | −1.32 | −1.32 |
| 1.70 | −1.41 | −1.41 |
| 1.80 | −1.49 | −1.49 |
| 1.90 | −1.57 | −1.57 |
| 2.00 | −1.65 | −1.65 |
| 2.10 | −1.69 | −1.65 |
| 2.20 | −0.96 | −0.05 |
| 2.30 | 2.00 | 6.44 |
| 2.40 | 2.48 | 7.78 |
| 2.50 | 1.06 | 5.08 |
| 2.60 | 0.02 | 2.04 |
| 2.70 | −0.23 | −0.31 |
| 2.80 | 0.49 | −0.58 |
| 2.90 | 0.94 | −0.92 |
| 3.00 | 1.42 | −1.37 |
| 3.10 | 1.67 | −1.60 |
| 3.20 | 1.00 | −1.74 |
| 3.30 | 0.01 | −1.83 |
| 3.40 | −0.63 | −1.80 |
| 3.50 | −0.97 | −1.68 |
| 3.60 | −0.81 | −0.77 |
| 3.70 | −0.27 | 0.83 |
| 3.80 | −0.27 | 1.34 |
| 3.90 | −0.87 | 0.49 |
| 4.00 | −1.04 | 0.18 |
| 4.10 | −0.64 | 0.95 |
| 4.20 | −0.02 | 1.98 |
| 4.30 | 1.06 | 3.73 |
| 4.40 | 2.15 | 5.38 |
| 4.50 | 2.27 | 4.76 |
| 4.60 | 1.86 | 2.80 |
| 4.70 | 1.35 | 1.48 |
| 4.80 | −0.21 | −1.16 |
| 4.90 | −1.27 | −2.43 |
| 5.00 | −1.65 | −2.44 |
| 5.10 | −2.06 | −2.61 |
| 5.20 | −2.65 | −3.05 |
| 5.30 | −3.07 | −3.24 |
| 5.40 | −2.89 | −2.69 |
| 5.50 | −1.97 | −1.30 |
| 5.60 | −0.73 | 0.16 |
| 5.70 | 0.62 | 1.30 |
| 5.80 | 2.14 | 2.47 |
| 5.90 | 3.31 | 3.22 |
| 6.00 | 3.88 | 3.70 |
| 6.10 | 3.22 | 2.58 |
| 6.20 | 2.17 | 1.18 |
| 6.30 | 1.53 | 0.86 |
| 6.40 | 0.85 | 0.76 |
| 6.50 | −0.09 | 0.19 |
| 6.60 | −0.79 | −0.43 |
| 6.70 | −0.90 | −0.44 |
| 6.80 | −0.66 | −0.12 |
| 6.90 | −0.61 | −0.40 |
| 7.00 | −0.86 | −1.16 |
| 7.10 | −1.36 | −2.16 |
| 7.20 | −1.57 | −2.41 |
| 7.30 | −1.26 | −1.67 |
| 7.40 | −1.15 | −1.29 |
| 7.50 | −1.63 | −1.88 |
| 7.60 | −2.10 | −2.52 |
| 7.70 | −1.61 | −1.53 |
| 7.80 | 0.06 | 1.55 |
| 7.90 | 1.78 | 4.44 |
| 8.00 | 2.27 | 4.47 |

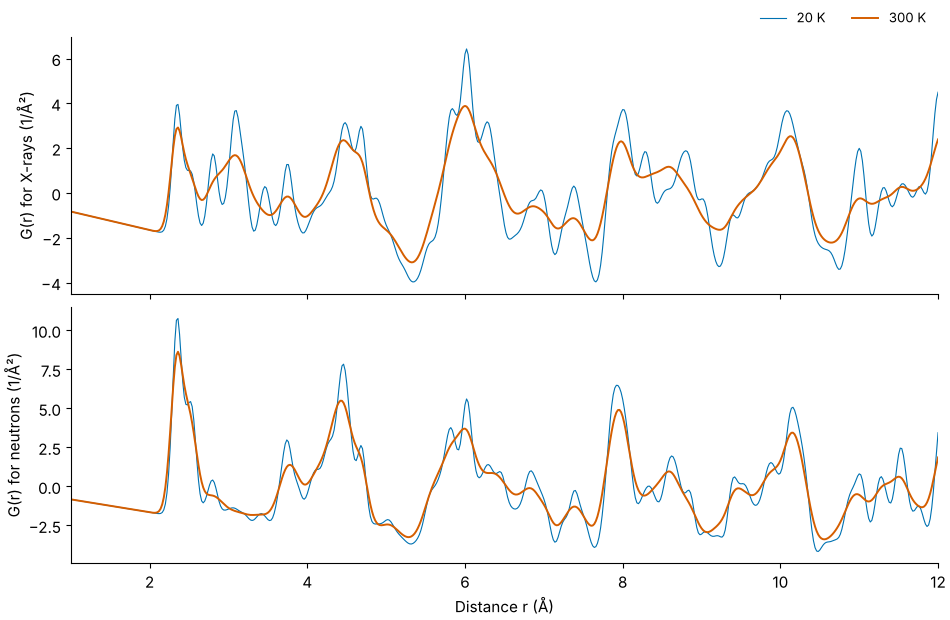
The reduced pair distribution function of S33 at 20 and 300 K, weighted for X-rays and for neutrons. The peaks' widths come from harmonic vibration alone, with no instrument's blur.

#### Kinetic energies and isotopes

An atom's kinetic energy K is half of its share of every mode's energy, and its mean force constant is its mass times its mean square angular frequency. K exceeds the classical 3kT/2 by an amount that, when hot, goes as the force constant over the mass, so among one element's sites the stiffest draws the heavy isotopes most. Modes too soft to count elsewhere are given their classical energy here. For a nominal isotope one unit heavier than the element's mean mass m, whether or not it has one, ln β = (K/kT − 3/2)/(m + 1), to first order in the mass. For the first site below at 300 K that is (45.174/25.852 − 1.5)/(28.09 + 1) = 8.51×10⁻³. Between two phases at equilibrium the difference of their 1000 ln β is the vibrational part of the fractionation, per thousand. In the heaviest elements the nucleus's size matters more.

| Element | Atoms | Nearest neighbour (Å) | K at 20 K (meV) | K at 300 K | K at 600 K | Force constant (N/m) | 1000 ln β at 300 K | At 600 K |
| --- | --- | --- | --- | --- | --- | --- | --- | --- |
| Si | 2 | 2.302 | 26.258 | 45.174 | 80.865 | 149 | 8.51 | 2.20 |
| Si | 2 | 2.338 | 27.761 | 45.567 | 81.057 | 158 | 9.03 | 2.33 |
| Si | 2 | 2.290 | 26.173 | 44.939 | 80.728 | 143 | 8.19 | 2.11 |
| Ni | 2 | 2.338 | 18.576 | 42.093 | 79.246 | 158 | 2.15 | 0.55 |
| Ni | 2 | 2.302 | 20.309 | 42.963 | 79.708 | 202 | 2.71 | 0.70 |
| Ni | 2 | 2.290 | 15.473 | 41.244 | 78.811 | 118 | 1.60 | 0.41 |
| In | 2 | 2.816 | 7.251 | 39.313 | 77.825 | 49 | 0.18 | 0.04 |
| In | 2 | 2.806 | 8.451 | 39.460 | 77.899 | 62 | 0.23 | 0.06 |

### Limits

As a test, six supercells were drawn from the harmonic phonons' own distribution of displacements, with zero-point motion. This is the rms force that the harmonic constants miss in them, as a share of the whole, at the first of 100, 300 and 600 K where it passes 40%. The test's supercell is smaller than the phonons', and has harmonic constants of its own. A large share need not shift an element's mean frequency much.

| T (K) | All atoms of S33 | Si | Ni | In |
| --- | --- | --- | --- | --- |
| 600 | 40% | 37% | 38% | 53% |

The motion is harmonic, so the peaks are symmetric. These values have no error bar of their own. With the force constants interpolated between the supercell's own wave vectors, S33 has imaginary modes down to 0.22i THz, which are left out of any sum that meets them. At q = (−15/31, −4/31, −14/31) in the conventional cell's reciprocal axes, interpolation gives 0.22i THz, and a supercell that holds that wave vector gives 0.19i THz. So the potential has a weak instability there, and values that hang on the lowest modes are unsure. In S33 40% of the rms force at 600 K isn't harmonic, so its values at that temperature and above are rough. No separate long-range electric term is added to the phonons, so the splitting of longitudinal from transverse optical modes is missing at Γ and rough near it. Neutrons are strongly absorbed by natural In, and that absorption is left out.

## Optical properties of In2Ni3Si3 in polymorph S33

It is one ordered structure, in space group Pmc21.

#### Set-up

The cell has 16 atoms, and these vectors in Å, which fix the axes x, y and z and all fractional coordinates: a₁ = (-3.7582, 0.0000, 0.0000); a₂ = (0.0000, 0.0000, -4.6844); a₃ = (0.0000, -13.8742, 0.0000). The ground state is that of r²SCAN+rVV10 in VASP, at 600 eV on a 9×7×3 mesh, with 184 valence electrons.

```
       N       E                     dE             d eps       ncg     rms          rms(c)
DAV:   1    -0.243444512452E+03   -0.24344E+03   -0.58725E+01 17280   0.258E+02    0.220E+01
DAV:   2    -0.276316597085E+03   -0.32872E+02   -0.21398E+02 13816   0.671E+02    0.771E+01
DAV:   3    -0.230819190023E+03    0.45497E+02   -0.19598E+02 14912   0.420E+02    0.359E+01
DAV:   4    -0.223591338573E+03    0.72279E+01   -0.43800E+01 15292   0.236E+02    0.173E+01
DAV:   5    -0.221194361254E+03    0.23970E+01   -0.96978E+00 14472   0.155E+02    0.113E+01
DAV:   6    -0.220621287127E+03    0.57307E+00   -0.40593E+00 15384   0.695E+01    0.789E+00
DAV:   7    -0.220052714399E+03    0.56857E+00   -0.19925E+00 16312   0.505E+01    0.371E+00
DAV:   8    -0.219965221506E+03    0.87493E-01   -0.96900E-01 16480   0.392E+01    0.159E+00
DAV:   9    -0.219966251077E+03   -0.10296E-02   -0.27904E-01 15752   0.173E+01    0.735E-01
DAV:  10    -0.219977265513E+03   -0.11014E-01   -0.14423E-01 16072   0.110E+01    0.952E-01
DAV:  11    -0.219969264206E+03    0.80013E-02   -0.41700E-02 16432   0.870E+00    0.205E-01
DAV:  12    -0.219971146994E+03   -0.18828E-02   -0.14578E-02 16920   0.296E+00    0.343E-01
DAV:  13    -0.219969974511E+03    0.11725E-02   -0.34516E-03 15304   0.298E+00    0.107E-01
DAV:  14    -0.219969926666E+03    0.47845E-04   -0.20857E-03 16160   0.148E+00    0.797E-02
DAV:  15    -0.219969913027E+03    0.13639E-04   -0.44355E-04 14888   0.809E-01    0.241E-02
DAV:  16    -0.219969924838E+03   -0.11811E-04   -0.85860E-05 13392   0.197E-01    0.825E-03
DAV:  17    -0.219969925089E+03   -0.25149E-06   -0.63907E-06  6904   0.756E-02
   1 F= -.21996993E+03 E0= -.21995992E+03  d E =-.200077E-01
```

Its density was then held while many empty bands were found on other meshes. ε₂ is the sum of the squared dipoles of all the vertical transitions at each energy, broadened by Gaussians of 0.2 eV, and ε₁ follows from it by the Kramers–Kronig relation. This treats electrons and holes as independent, so it has no excitons, no local fields and no transitions that need a phonon. These are the optical run's main settings.

```
ENCUT = 600
NBANDS = 176
ISMEAR = 0
SIGMA = 0.2
METAGGA = R2SCAN
LUSE_VDW = True
BPARAM = 11.95
CPARAM = 0.0093
ICHARG = 11
LOPTICS = True
OMEGAMAX = 120
NEDOS = 12001
CSHIFT = 0.01
```

#### Convergence

Bands cross the Fermi level, so there is no gap, and the free electrons screen light with a plasma energy ωp, which their velocities at the Fermi level set. The run has no spin. Magnetic order or a larger cell, which it doesn't allow, could open a gap. A run is complete up to its top band's lowest level, measured from the Fermi level, and VASP rounds the number of bands up to suit its processors.

On the 14×11×4 mesh VASP gives this tensor of ωp², in eV²:

```
 plasma frequency squared (from intraband transitions)
      37.271       0.000       0.000
       0.000       5.829       0.000
       0.000       0.000      21.751
```

On the 14×12×4 mesh VASP gives this tensor of ωp², in eV²:

```
 plasma frequency squared (from intraband transitions)
      39.170       0.000       0.000
       0.000       6.378       0.000
       0.000       0.000      18.563
```

On the 15×12×4 mesh VASP gives this tensor of ωp², in eV²:

```
 plasma frequency squared (from intraband transitions)
      36.383       0.000       0.000
       0.000       6.240       0.000
       0.000       0.000      18.887
```

| Mesh | Distinct points | Bands | Complete to (eV) | ωp² along x (eV²) | Along y | Along z |
| --- | --- | --- | --- | --- | --- | --- |
| 14×11×4 | 144 | 176 | 21.47 | 37.27 | 5.83 | 21.75 |
| 14×12×4 | 168 | 176 | 21.54 | 39.17 | 6.38 | 18.56 |
| 15×12×4 | 168 | 176 | 21.44 | 36.38 | 6.24 | 18.89 |

A metal's sums are rough, so the meshes are averaged. The free electrons add −ωp² / (ω (ω + iγ)) to the tensor, with an assumed damping γ of 0.1 eV. VASP's mean ωp² is 21.164 eV², whose root is 4.60 eV.

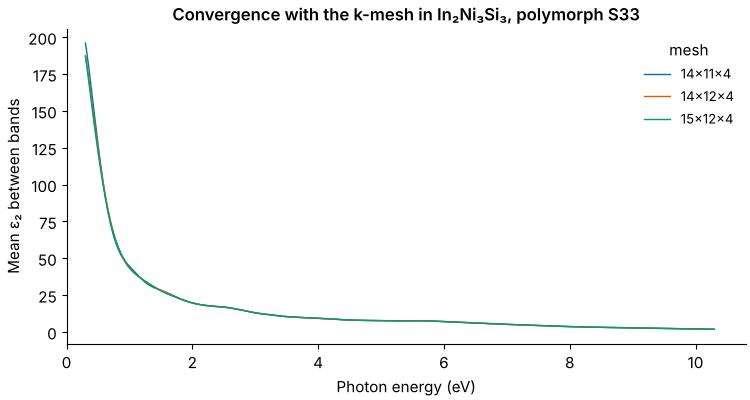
The mean ε₂ of transitions between bands on each k-mesh, as calculated, with no shift and no further smoothing.

#### The spectrum

 These are rows of VASP's imaginary part, every 0.1 eV and then every 0.5, on the 15×12×4 mesh, which has only the transitions between bands.

```
  frequency dependent IMAGINARY DIELECTRIC FUNCTION (independent particle, no local field effects) density-density
     E(ev)      X         Y         Z
    0.100000   84.142011  242.425471   78.122633
    0.200000  134.182766  329.066039  124.394687
    0.300000  141.521073  281.028735  138.225844
    0.400000  124.414470  201.821451  135.668678
    0.500000  101.686625  141.564673  123.268537
    0.600000   79.981286  101.372900  103.417793
    0.700000   62.444887   75.639110   83.672895
    0.800000   50.876907   59.937275   68.804946
    0.900000   43.545174   50.566219   57.363814
    1.000000   37.943216   46.031043   47.489631
    1.100000   33.523948   44.393130   39.487837
    1.200000   30.562067   43.042590   33.990941
    1.300000   28.085039   41.063901   30.314730
    1.400000   25.143234   38.469226   27.679086
    1.500000   22.461235   34.806898   26.334232
    1.600000   20.905395   30.291656   26.216925
    1.700000   20.128841   26.217789   26.175051
    1.800000   19.273057   23.343686   25.228425
    1.900000   18.025731   21.494837   23.588765
    2.000000   16.784374   20.332875   21.964827
    2.100000   15.961247   19.612151   20.571871
    2.200000   15.586169   19.181647   19.279293
    2.300000   15.504930   18.935671   18.192391
    2.400000   15.574219   18.699734   17.496075
    2.500000   15.615047   18.156209   17.053733
    2.600000   15.395350   17.191959   16.602625
    2.700000   14.765982   16.117926   15.962119
    2.800000   13.724951   15.278859   15.060475
    2.900000   12.466885   14.772286   14.026099
    3.000000   11.335030   14.438732   13.080592
    3.100000   10.569308   14.035725   12.346416
    3.200000   10.126555   13.467514   11.795836
    3.300000    9.808709   12.810886   11.272415
    3.400000    9.512922   12.210952   10.671523
    3.500000    9.251022   11.803148   10.086384
    3.600000    9.033400   11.646444    9.613328
    3.700000    8.823094   11.619403    9.216278
    3.800000    8.554010   11.537401    8.888062
    3.900000    8.228161   11.386646    8.719558
    4.000000    7.946960   11.193947    8.697722
    4.100000    7.782427   10.858925    8.655128
    4.200000    7.690592   10.326375    8.507324
    4.300000    7.603742    9.700046    8.334490
    4.400000    7.529076    9.139988    8.221560
    4.500000    7.465106    8.747901    8.150767
    4.600000    7.369270    8.511650    8.052715
    4.700000    7.275019    8.357800    7.908235
    4.800000    7.278220    8.201388    7.795234
    4.900000    7.411063    7.967580    7.794472
    5.000000    7.612403    7.659333    7.860513
    5.100000    7.783180    7.350022    7.877697
    5.200000    7.874940    7.095100    7.838224
    5.300000    7.911453    6.922852    7.828372
    5.400000    7.917506    6.837896    7.888472
    5.500000    7.904448    6.792867    7.999659
    5.600000    7.903137    6.727515    8.100567
    5.700000    7.916672    6.628744    8.105228
    5.800000    7.870081    6.518514    7.959978
    5.900000    7.676259    6.409877    7.691428
    6.000000    7.349694    6.291014    7.409811
    6.100000    7.036163    6.142406    7.213496
    6.200000    6.852155    5.970399    7.085092
    6.300000    6.733315    5.806251    6.933873
    6.400000    6.549419    5.656998    6.724598
    6.500000    6.300004    5.488242    6.492812
    6.600000    6.089103    5.287547    6.285002
    6.700000    5.943118    5.087864    6.114554
    6.800000    5.794394    4.899199    5.934435
    6.900000    5.618448    4.702917    5.724182
    7.000000    5.450697    4.509402    5.519393
    7.100000    5.316034    4.350874    5.303955
    7.200000    5.206091    4.233782    5.050586
    7.300000    5.079168    4.132321    4.808823
    7.400000    4.895543    4.030131    4.632472
    7.500000    4.666386    3.936235    4.503660
    7.600000    4.434304    3.839736    4.366769
    7.700000    4.232760    3.714564    4.196747
    7.800000    4.060416    3.570863    4.014003
    7.900000    3.884256    3.443524    3.845082
    8.000000    3.693879    3.355713    3.697240
    8.100000    3.521246    3.305598    3.562995
    8.200000    3.396759    3.271347    3.437363
    8.300000    3.314985    3.239413    3.327552
    8.400000    3.254734    3.215948    3.222247
    8.500000    3.204854    3.193285    3.088420
    8.600000    3.161314    3.138964    2.934640
    8.700000    3.119446    3.042091    2.813823
    8.800000    3.059685    2.932752    2.750304
    8.900000    2.960248    2.838299    2.720392
    9.000000    2.834019    2.752584    2.689409
    9.100000    2.714171    2.664904    2.642303
    9.200000    2.609098    2.585696    2.585704
    9.300000    2.505273    2.518919    2.518536
    9.400000    2.403495    2.455831    2.428367
    9.500000    2.319992    2.396322    2.322260
    9.600000    2.260843    2.335141    2.221999
    9.700000    2.215540    2.262167    2.138078
    9.800000    2.166829    2.186090    2.068904
    9.900000    2.104618    2.122456    2.010893
   10.000000    2.032385    2.069616    1.957202
   10.100000    1.958056    2.015570    1.897131
   10.200000    1.890843    1.955158    1.829767
   10.300000    1.838594    1.892019    1.767171
   10.500000    1.747431    1.776681    1.668454
   11.000000    1.462714    1.522093    1.407843
   11.500000    1.280289    1.271883    1.277561
   12.000000    1.168486    1.129590    1.126554
   12.500000    1.022624    1.023117    0.971370
   13.000000    0.907480    0.918558    0.866455
   13.500000    0.832996    0.863026    0.812166
   14.000000    0.750895    0.759725    0.739407
   14.500000    0.705624    0.691695    0.693435
   15.000000    0.682470    0.685555    0.698136
   15.500000    0.688099    0.725928    0.677098
   16.000000    0.656288    0.676556    0.633548
   16.500000    0.601883    0.635007    0.595025
   17.000000    0.567754    0.631017    0.595591
   17.500000    0.554256    0.618964    0.581057
   18.000000    0.516096    0.580292    0.557883
   18.500000    0.496820    0.536162    0.524104
   19.000000    0.494930    0.505132    0.508820
   19.500000    0.469103    0.484476    0.491367
   20.000000    0.457643    0.463759    0.475892
   20.500000    0.456022    0.450101    0.460609
   21.000000    0.428970    0.441302    0.451513
```

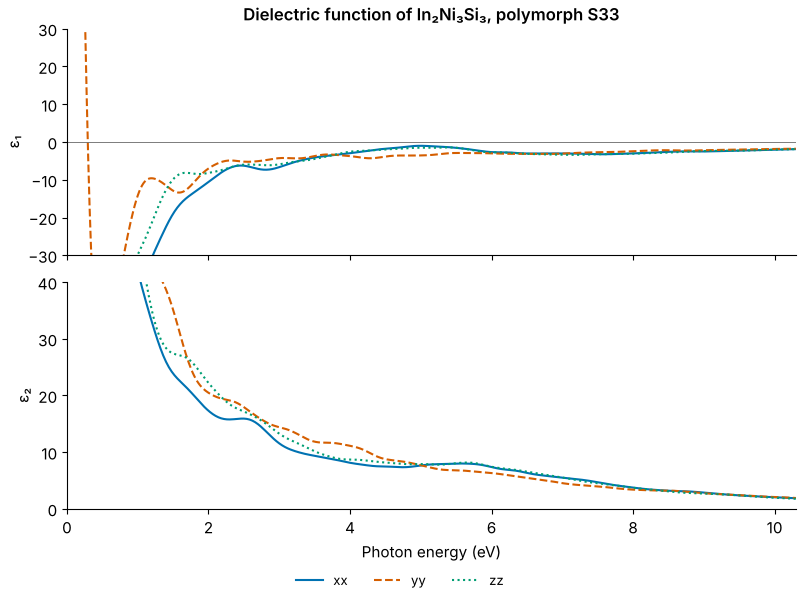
The real (top) and imaginary (bottom) diagonal parts of the dielectric tensor from independent transitions in r²SCAN+rVV10, with the free electrons' term. It is drawn from 0.1 eV, with the scales cut.

The table gives the tensor that results, in the axes above, each value as a mean over 0.02 eV. The complex index is n + ik = √ε, the absorption coefficient is α = 4πk/λ, and the reflectance face on is |(√ε − 1)/(√ε + 1)|². In the table n, k and α are those of the mean of the tensor's diagonal, and R is the mean over its three principal polarisations.

| Energy (eV) | ε₁ xx | ε₁ yy | ε₁ zz | ε₂ xx | ε₂ yy | ε₂ zz | n | k | α (1/µm) | R (%) |
| --- | --- | --- | --- | --- | --- | --- | --- | --- | --- | --- |
| 0.2 | -604.34 | 86.50 | -233.93 | 525.46 | 384.01 | 314.83 | 10.684 | 19.098 | 38.71 | 90.7 |
| 0.3 | -299.32 | -4.05 | -86.31 | 278.37 | 302.42 | 201.42 | 8.983 | 14.512 | 44.13 | 88.1 |
| 0.4 | -191.56 | -48.87 | -48.79 | 186.59 | 215.26 | 165.82 | 7.614 | 12.425 | 50.37 | 86.4 |
| 0.5 | -140.32 | -57.79 | -44.88 | 133.39 | 149.59 | 140.40 | 6.392 | 11.039 | 55.94 | 85.3 |
| 0.6 | -108.30 | -51.86 | -46.57 | 97.33 | 105.54 | 113.84 | 5.346 | 9.874 | 60.04 | 84.4 |
| 0.7 | -84.07 | -41.01 | -44.27 | 72.91 | 77.77 | 89.95 | 4.563 | 8.790 | 62.36 | 83.0 |
| 0.8 | -65.25 | -30.33 | -39.23 | 57.58 | 61.01 | 72.10 | 4.056 | 7.835 | 63.53 | 81.2 |
| 0.9 | -51.50 | -21.19 | -34.15 | 48.23 | 51.16 | 59.34 | 3.753 | 7.050 | 64.31 | 79.1 |
| 1.0 | -42.00 | -14.22 | -29.88 | 42.08 | 46.34 | 49.60 | 3.572 | 6.439 | 65.26 | 77.0 |
| 1.1 | -35.47 | -10.48 | -25.86 | 37.26 | 44.50 | 41.47 | 3.436 | 5.978 | 66.65 | 75.4 |
| 1.2 | -30.60 | -9.61 | -21.35 | 32.95 | 43.18 | 34.99 | 3.303 | 5.606 | 68.19 | 74.0 |
| 1.3 | -26.40 | -10.23 | -16.69 | 29.05 | 41.28 | 30.68 | 3.186 | 5.284 | 69.63 | 72.6 |
| 1.4 | -22.45 | -11.53 | -12.70 | 25.94 | 38.68 | 28.36 | 3.092 | 5.012 | 71.12 | 71.0 |
| 1.5 | -19.01 | -12.90 | -9.89 | 23.86 | 35.13 | 27.40 | 3.005 | 4.792 | 72.86 | 69.5 |
| 1.6 | -16.45 | -13.38 | -8.45 | 22.48 | 30.76 | 27.06 | 2.906 | 4.605 | 74.68 | 68.4 |
| 1.7 | -14.68 | -12.45 | -8.18 | 21.25 | 26.54 | 26.56 | 2.799 | 4.428 | 76.29 | 67.4 |
| 1.8 | -13.31 | -10.57 | -8.41 | 19.90 | 23.40 | 25.41 | 2.697 | 4.247 | 77.48 | 66.3 |
| 1.9 | -11.97 | -8.58 | -8.47 | 18.51 | 21.51 | 23.79 | 2.617 | 4.065 | 78.27 | 64.9 |
| 2.0 | -10.57 | -7.02 | -8.20 | 17.29 | 20.47 | 22.20 | 2.565 | 3.896 | 78.97 | 63.4 |
| 2.1 | -9.16 | -5.93 | -7.82 | 16.39 | 19.80 | 20.78 | 2.533 | 3.749 | 79.80 | 62.0 |
| 2.2 | -7.86 | -5.20 | -7.36 | 15.89 | 19.39 | 19.49 | 2.518 | 3.626 | 80.85 | 60.7 |
| 2.3 | -6.87 | -4.91 | -6.79 | 15.76 | 19.12 | 18.43 | 2.513 | 3.536 | 82.43 | 59.7 |
| 2.4 | -6.32 | -5.02 | -6.27 | 15.85 | 18.69 | 17.70 | 2.501 | 3.482 | 84.69 | 59.0 |
| 2.5 | -6.29 | -5.21 | -6.00 | 15.91 | 17.94 | 17.16 | 2.464 | 3.450 | 87.43 | 58.8 |
| 2.6 | -6.66 | -5.23 | -5.98 | 15.65 | 17.03 | 16.60 | 2.400 | 3.422 | 90.19 | 58.8 |
| 2.7 | -7.13 | -5.08 | -6.05 | 14.92 | 16.15 | 15.92 | 2.315 | 3.383 | 92.59 | 58.8 |
| 2.8 | -7.35 | -4.83 | -6.15 | 13.80 | 15.38 | 15.11 | 2.221 | 3.323 | 94.32 | 58.6 |
| 2.9 | -7.18 | -4.51 | -6.14 | 12.59 | 14.78 | 14.18 | 2.136 | 3.241 | 95.27 | 58.2 |
| 3.0 | -6.67 | -4.28 | -5.93 | 11.53 | 14.39 | 13.25 | 2.073 | 3.150 | 95.78 | 57.5 |
| 3.1 | -6.02 | -4.26 | -5.59 | 10.77 | 14.05 | 12.48 | 2.028 | 3.066 | 96.33 | 56.6 |
| 3.2 | -5.41 | -4.35 | -5.27 | 10.26 | 13.55 | 11.89 | 1.988 | 2.993 | 97.08 | 55.8 |
| 3.3 | -4.90 | -4.33 | -5.05 | 9.88 | 12.90 | 11.33 | 1.945 | 2.923 | 97.76 | 55.0 |
| 3.4 | -4.47 | -4.10 | -4.82 | 9.58 | 12.26 | 10.72 | 1.907 | 2.846 | 98.07 | 54.0 |
| 3.5 | -4.11 | -3.73 | -4.49 | 9.35 | 11.84 | 10.13 | 1.885 | 2.769 | 98.22 | 53.0 |
| 3.6 | -3.84 | -3.41 | -4.11 | 9.13 | 11.67 | 9.65 | 1.877 | 2.704 | 98.66 | 52.0 |
| 3.7 | -3.62 | -3.31 | -3.73 | 8.89 | 11.65 | 9.25 | 1.870 | 2.655 | 99.57 | 51.2 |
| 3.8 | -3.43 | -3.42 | -3.32 | 8.64 | 11.56 | 8.92 | 1.857 | 2.614 | 100.69 | 50.5 |
| 3.9 | -3.22 | -3.58 | -2.90 | 8.37 | 11.36 | 8.73 | 1.842 | 2.574 | 101.76 | 49.9 |
| 4.0 | -2.98 | -3.74 | -2.58 | 8.11 | 11.11 | 8.68 | 1.831 | 2.540 | 102.97 | 49.2 |
| 4.1 | -2.72 | -3.98 | -2.42 | 7.91 | 10.81 | 8.66 | 1.813 | 2.516 | 104.53 | 48.9 |
| 4.2 | -2.49 | -4.23 | -2.34 | 7.73 | 10.34 | 8.54 | 1.782 | 2.489 | 105.95 | 48.6 |
| 4.3 | -2.24 | -4.31 | -2.23 | 7.58 | 9.71 | 8.38 | 1.749 | 2.446 | 106.62 | 48.1 |
| 4.4 | -1.99 | -4.15 | -2.08 | 7.48 | 9.13 | 8.25 | 1.731 | 2.395 | 106.79 | 47.3 |
| 4.5 | -1.79 | -3.87 | -1.97 | 7.45 | 8.76 | 8.16 | 1.728 | 2.351 | 107.22 | 46.5 |
| 4.6 | -1.64 | -3.66 | -1.88 | 7.40 | 8.56 | 8.07 | 1.727 | 2.319 | 108.13 | 46.0 |
| 4.7 | -1.46 | -3.59 | -1.80 | 7.34 | 8.41 | 7.96 | 1.724 | 2.292 | 109.20 | 45.5 |
| 4.8 | -1.25 | -3.59 | -1.68 | 7.35 | 8.22 | 7.87 | 1.723 | 2.267 | 110.28 | 45.0 |
| 4.9 | -1.08 | -3.59 | -1.56 | 7.46 | 7.97 | 7.86 | 1.726 | 2.248 | 111.66 | 44.7 |
| 5.0 | -1.02 | -3.57 | -1.52 | 7.63 | 7.68 | 7.89 | 1.726 | 2.240 | 113.50 | 44.7 |
| 5.1 | -1.07 | -3.50 | -1.55 | 7.78 | 7.38 | 7.86 | 1.717 | 2.234 | 115.47 | 44.7 |
| 5.2 | -1.17 | -3.36 | -1.53 | 7.85 | 7.09 | 7.79 | 1.706 | 2.221 | 117.06 | 44.6 |
| 5.3 | -1.27 | -3.16 | -1.46 | 7.89 | 6.90 | 7.79 | 1.705 | 2.207 | 118.54 | 44.4 |
| 5.4 | -1.39 | -2.98 | -1.44 | 7.94 | 6.82 | 7.89 | 1.712 | 2.206 | 120.73 | 44.3 |
| 5.5 | -1.55 | -2.91 | -1.53 | 7.98 | 6.79 | 8.03 | 1.712 | 2.220 | 123.78 | 44.6 |
| 5.6 | -1.75 | -2.92 | -1.76 | 7.98 | 6.73 | 8.13 | 1.698 | 2.242 | 127.25 | 45.1 |
| 5.7 | -1.98 | -2.94 | -2.07 | 7.94 | 6.63 | 8.13 | 1.672 | 2.264 | 130.79 | 45.7 |
| 5.8 | -2.25 | -2.95 | -2.40 | 7.84 | 6.52 | 7.98 | 1.633 | 2.280 | 134.05 | 46.3 |
| 5.9 | -2.51 | -2.97 | -2.64 | 7.64 | 6.41 | 7.70 | 1.586 | 2.285 | 136.65 | 46.9 |
| 6.0 | -2.68 | -3.01 | -2.73 | 7.36 | 6.30 | 7.41 | 1.541 | 2.277 | 138.49 | 47.2 |
| 6.1 | -2.74 | -3.07 | -2.76 | 7.08 | 6.16 | 7.20 | 1.505 | 2.264 | 139.94 | 47.3 |
| 6.2 | -2.76 | -3.12 | -2.82 | 6.91 | 5.98 | 7.06 | 1.476 | 2.253 | 141.57 | 47.4 |
| 6.3 | -2.84 | -3.14 | -2.92 | 6.79 | 5.80 | 6.92 | 1.446 | 2.248 | 143.57 | 47.7 |
| 6.4 | -2.98 | -3.14 | -3.03 | 6.59 | 5.63 | 6.75 | 1.409 | 2.244 | 145.59 | 48.1 |
| 6.5 | -3.06 | -3.15 | -3.14 | 6.33 | 5.46 | 6.54 | 1.368 | 2.233 | 147.13 | 48.4 |
| 6.6 | -3.05 | -3.16 | -3.20 | 6.08 | 5.29 | 6.32 | 1.331 | 2.215 | 148.19 | 48.6 |
| 6.7 | -3.02 | -3.16 | -3.25 | 5.91 | 5.12 | 6.12 | 1.300 | 2.198 | 149.27 | 48.7 |
| 6.8 | -3.02 | -3.17 | -3.30 | 5.76 | 4.94 | 5.92 | 1.269 | 2.184 | 150.54 | 48.9 |
| 6.9 | -3.03 | -3.15 | -3.35 | 5.62 | 4.73 | 5.72 | 1.235 | 2.168 | 151.61 | 49.1 |
| 7.0 | -3.04 | -3.08 | -3.38 | 5.48 | 4.52 | 5.51 | 1.203 | 2.148 | 152.41 | 49.3 |
| 7.1 | -3.06 | -2.98 | -3.41 | 5.35 | 4.35 | 5.30 | 1.174 | 2.128 | 153.15 | 49.3 |
| 7.2 | -3.10 | -2.89 | -3.42 | 5.22 | 4.23 | 5.06 | 1.146 | 2.109 | 153.92 | 49.4 |
| 7.3 | -3.16 | -2.82 | -3.37 | 5.07 | 4.12 | 4.83 | 1.118 | 2.090 | 154.65 | 49.5 |
| 7.4 | -3.22 | -2.76 | -3.31 | 4.89 | 4.03 | 4.65 | 1.092 | 2.071 | 155.34 | 49.6 |
| 7.5 | -3.26 | -2.72 | -3.26 | 4.68 | 3.93 | 4.51 | 1.065 | 2.053 | 156.07 | 49.7 |
| 7.6 | -3.26 | -2.70 | -3.25 | 4.45 | 3.83 | 4.37 | 1.036 | 2.035 | 156.74 | 49.9 |
| 7.7 | -3.22 | -2.67 | -3.23 | 4.24 | 3.70 | 4.21 | 1.006 | 2.013 | 157.09 | 50.1 |
| 7.8 | -3.16 | -2.61 | -3.21 | 4.06 | 3.56 | 4.03 | 0.978 | 1.987 | 157.07 | 50.2 |
| 7.9 | -3.10 | -2.52 | -3.16 | 3.89 | 3.45 | 3.86 | 0.953 | 1.958 | 156.80 | 50.1 |
| 8.0 | -3.04 | -2.42 | -3.10 | 3.73 | 3.37 | 3.70 | 0.933 | 1.929 | 156.44 | 49.9 |
| 8.1 | -2.96 | -2.34 | -3.02 | 3.57 | 3.31 | 3.56 | 0.916 | 1.901 | 156.10 | 49.6 |
| 8.2 | -2.87 | -2.28 | -2.96 | 3.44 | 3.27 | 3.44 | 0.902 | 1.876 | 155.89 | 49.3 |
| 8.3 | -2.77 | -2.23 | -2.91 | 3.34 | 3.23 | 3.33 | 0.890 | 1.852 | 155.84 | 49.1 |
| 8.4 | -2.69 | -2.19 | -2.87 | 3.25 | 3.21 | 3.20 | 0.879 | 1.832 | 155.98 | 48.9 |
| 8.5 | -2.62 | -2.19 | -2.81 | 3.17 | 3.20 | 3.06 | 0.867 | 1.814 | 156.27 | 48.8 |
| 8.6 | -2.55 | -2.23 | -2.72 | 3.12 | 3.15 | 2.94 | 0.854 | 1.797 | 156.63 | 48.8 |
| 8.7 | -2.50 | -2.26 | -2.62 | 3.09 | 3.06 | 2.84 | 0.841 | 1.780 | 157.00 | 48.7 |
| 8.8 | -2.51 | -2.26 | -2.53 | 3.04 | 2.95 | 2.77 | 0.827 | 1.765 | 157.45 | 48.8 |
| 8.9 | -2.52 | -2.24 | -2.45 | 2.96 | 2.84 | 2.73 | 0.812 | 1.751 | 157.91 | 48.8 |
| 9.0 | -2.52 | -2.21 | -2.40 | 2.84 | 2.74 | 2.68 | 0.794 | 1.734 | 158.19 | 49.0 |
| 9.1 | -2.49 | -2.16 | -2.37 | 2.73 | 2.65 | 2.63 | 0.778 | 1.716 | 158.24 | 49.0 |
| 9.2 | -2.44 | -2.11 | -2.34 | 2.62 | 2.59 | 2.58 | 0.764 | 1.698 | 158.31 | 49.0 |
| 9.3 | -2.39 | -2.08 | -2.33 | 2.53 | 2.53 | 2.52 | 0.750 | 1.682 | 158.55 | 49.1 |
| 9.4 | -2.34 | -2.05 | -2.32 | 2.44 | 2.46 | 2.44 | 0.734 | 1.666 | 158.74 | 49.2 |
| 9.5 | -2.29 | -2.02 | -2.30 | 2.36 | 2.40 | 2.34 | 0.717 | 1.648 | 158.73 | 49.4 |
| 9.6 | -2.23 | -2.00 | -2.26 | 2.28 | 2.33 | 2.25 | 0.701 | 1.630 | 158.60 | 49.5 |
| 9.7 | -2.18 | -1.97 | -2.21 | 2.21 | 2.25 | 2.15 | 0.685 | 1.610 | 158.31 | 49.6 |
| 9.8 | -2.13 | -1.93 | -2.15 | 2.14 | 2.18 | 2.07 | 0.670 | 1.588 | 157.74 | 49.5 |
| 9.9 | -2.08 | -1.88 | -2.09 | 2.09 | 2.12 | 2.00 | 0.660 | 1.566 | 157.16 | 49.3 |
| 10.0 | -2.04 | -1.85 | -2.03 | 2.03 | 2.08 | 1.95 | 0.651 | 1.548 | 156.94 | 49.2 |
| 10.1 | -2.00 | -1.83 | -1.99 | 1.97 | 2.03 | 1.89 | 0.640 | 1.533 | 156.91 | 49.2 |
| 10.2 | -1.95 | -1.81 | -1.95 | 1.90 | 1.97 | 1.83 | 0.626 | 1.515 | 156.67 | 49.3 |
| 10.5 | -1.83 | -1.70 | -1.79 | 1.76 | 1.77 | 1.67 | 0.593 | 1.458 | 155.21 | 49.2 |
| 11.0 | -1.61 | -1.53 | -1.55 | 1.47 | 1.52 | 1.42 | 0.540 | 1.361 | 151.70 | 48.9 |
| 11.5 | -1.39 | -1.30 | -1.38 | 1.29 | 1.27 | 1.28 | 0.504 | 1.269 | 147.91 | 47.9 |
| 12.0 | -1.20 | -1.10 | -1.16 | 1.18 | 1.14 | 1.12 | 0.485 | 1.179 | 143.45 | 46.0 |
| 12.5 | -1.05 | -0.94 | -1.01 | 1.02 | 1.02 | 0.98 | 0.458 | 1.101 | 139.49 | 45.1 |
| 13.0 | -0.88 | -0.78 | -0.84 | 0.90 | 0.93 | 0.87 | 0.444 | 1.013 | 133.52 | 43.0 |
| 13.5 | -0.72 | -0.66 | -0.67 | 0.83 | 0.86 | 0.80 | 0.443 | 0.936 | 128.06 | 40.1 |
| 14.0 | -0.59 | -0.53 | -0.54 | 0.75 | 0.76 | 0.75 | 0.435 | 0.864 | 122.60 | 38.0 |
| 14.5 | -0.45 | -0.41 | -0.42 | 0.71 | 0.69 | 0.69 | 0.442 | 0.789 | 115.97 | 34.6 |
| 15.0 | -0.34 | -0.25 | -0.29 | 0.69 | 0.68 | 0.70 | 0.478 | 0.722 | 109.81 | 29.4 |
| 15.5 | -0.27 | -0.20 | -0.26 | 0.69 | 0.72 | 0.68 | 0.498 | 0.701 | 110.09 | 27.2 |
| 16.0 | -0.24 | -0.17 | -0.19 | 0.65 | 0.68 | 0.64 | 0.495 | 0.664 | 107.64 | 26.1 |
| 16.5 | -0.18 | -0.11 | -0.12 | 0.60 | 0.64 | 0.60 | 0.495 | 0.617 | 103.21 | 24.4 |
| 17.0 | -0.10 | -0.04 | -0.05 | 0.57 | 0.63 | 0.60 | 0.517 | 0.577 | 99.39 | 21.5 |
| 17.5 | -0.05 | -0.03 | -0.03 | 0.56 | 0.62 | 0.58 | 0.527 | 0.559 | 99.18 | 20.3 |
| 18.0 | -0.01 | 0.00 | 0.01 | 0.52 | 0.58 | 0.56 | 0.526 | 0.525 | 95.86 | 19.3 |
| 18.5 | 0.05 | 0.03 | 0.04 | 0.50 | 0.53 | 0.53 | 0.529 | 0.490 | 91.96 | 18.0 |
| 19.0 | 0.09 | 0.08 | 0.09 | 0.49 | 0.51 | 0.51 | 0.546 | 0.460 | 88.51 | 16.0 |
| 19.5 | 0.12 | 0.11 | 0.12 | 0.47 | 0.48 | 0.49 | 0.553 | 0.436 | 86.11 | 15.0 |
| 20.0 | 0.16 | 0.15 | 0.14 | 0.46 | 0.46 | 0.47 | 0.565 | 0.411 | 83.32 | 13.7 |
| 20.5 | 0.18 | 0.18 | 0.17 | 0.45 | 0.45 | 0.46 | 0.576 | 0.393 | 81.70 | 12.7 |
| 21.0 | 0.20 | 0.20 | 0.18 | 0.44 | 0.44 | 0.45 | 0.583 | 0.381 | 81.04 | 12.0 |

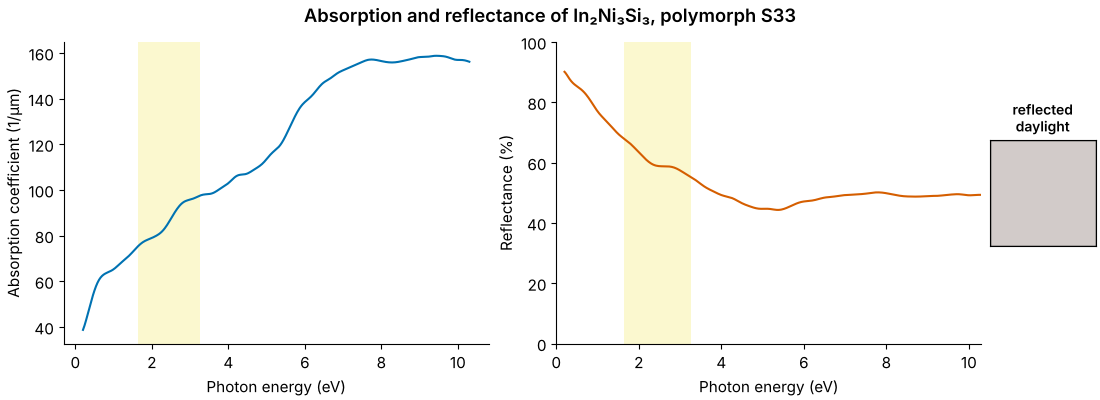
The absorption coefficient of the mean permittivity (left), and the reflectance face on as a mean over polarisations, smoothed by 0.05 eV (middle). Yellow marks the visible range. The square is the colour of reflected daylight.

Reflected daylight has the CIELAB coordinates L* 82, a* 2, b* 2, which is light grey.

#### Energy loss and films

A fast electron loses energy in proportion to −Im(1/ε), which peaks at a plasmon, where ε₁ passes through zero. A peak at which ε₁ stays far from zero comes from transitions between bands, and the main plasmon can lie above the range shown. Local fields, which are left out, move such peaks. The curve is highest near the end of its range, and isn't reliable there, since local fields can damp such a rise strongly and the calculated bands are running out.

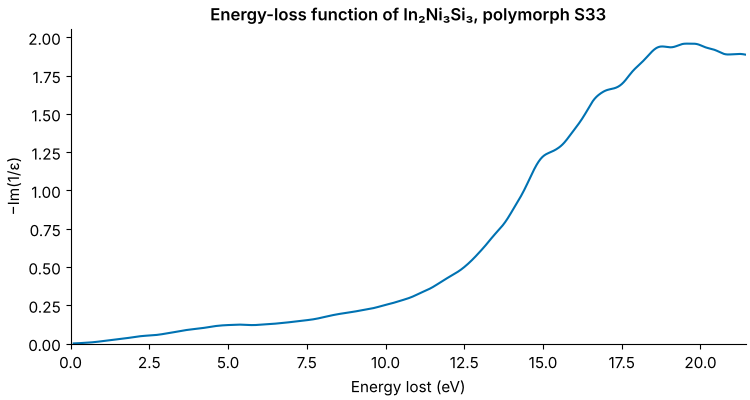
The loss function of the mean permittivity, as fast electrons would see it at small angles, smoothed by 0.1 eV.

A free-standing film of thickness d passes the share |(1 − r²) e^(iδ) / (1 − r² e^(2iδ))|² of the light, with r = (√ε − 1)/(√ε + 1) and δ = 2π √ε d/λ. The table gives it in %, for the mean permittivity.

| Wavelength (nm) | 5 nm | 20 nm | 50 nm |
| --- | --- | --- | --- |
| 193 | 40.9 | 4.9 | 0.1 |
| 248 | 43.9 | 7.8 | 0.3 |
| 355 | 45.3 | 8.9 | 0.5 |
| 405 | 43.4 | 8.2 | 0.5 |
| 486 | 41.0 | 7.8 | 0.6 |
| 589 | 42.9 | 8.8 | 0.8 |
| 656 | 42.2 | 8.4 | 0.8 |
| 1064 | 38.8 | 7.2 | 0.9 |
| 1550 | 34.1 | 5.6 | 0.7 |
| 2500 | 25.8 | 3.7 | 0.5 |

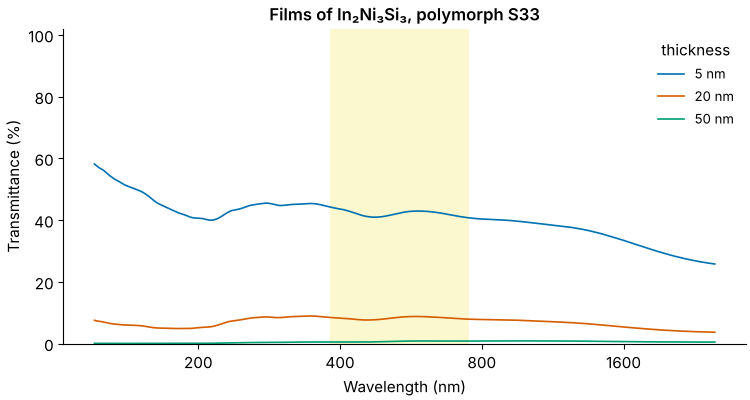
The transmittance of free-standing films of fine grains. Yellow marks the visible range.

#### Error bars

Each value was found again on each mesh alone. Its error bar is their standard deviation. The meshes are close to each other, and all have the same count along a₃, so that covers only part of the sampling's error, and not the smearing, the functional or the assumed damping.

|  | Value | 14×11×4 | 14×12×4 | 15×12×4 | ± |
| --- | --- | --- | --- | --- | --- |
| Plasma energy of the free electrons, as a root mean square (eV) | 4.60 | 4.65 | 4.62 | 4.53 | 0.06 |
| Least principal plasma energy (eV) | 2.48 | 2.41 | 2.53 | 2.50 | 0.06 |
| Greatest principal plasma energy (eV) | 6.13 | 6.10 | 6.26 | 6.03 | 0.12 |
| Reflectance at 193 nm (%) | 48.2 | 48.2 | 48.3 | 48.1 | 0.1 |
| Reflectance at 450 nm (%) | 58.7 | 58.9 | 58.7 | 58.6 | 0.2 |
| Reflectance at 589 nm (%) | 62.0 | 62.1 | 62.1 | 61.6 | 0.3 |
| Reflectance at 1550 nm (%) | 81.2 | 81.5 | 81.4 | 80.8 | 0.4 |

#### Limits

The filling is smeared by 0.2 eV, which lowers the plasma energy of a band not much wider than that. The error bars don't cover it.

n, k, α, the loss function and the films use the plain mean of ε, which is rough wherever ε₁ has unlike signs along the axes.

## Molecular dynamics of In2Ni3Si3, polymorph S33

Classical molecular dynamics in a learned interatomic potential, by velocity Verlet with stochastic rescaling of the velocities and of the cell, which sample the constant-temperature, constant-pressure ensemble. It asks whether the structure survives heat, where it melts, and how its atoms move. The nuclei are classical, which overstates the heat capacity and the expansion of light or stiffly bound atoms near room temperature, and understates their motion. The potential has no explicit electrons. The runs last tens of picoseconds in small boxes, so surviving them shows that nothing happens quickly, and says nothing of slow decomposition.

### The box

Relaxed again in the learned potential, the cell has 16 atoms, with a = 3.759, b = 4.696 and c = 13.774 Å, α = 90.0°, β = 90.0° and γ = 90.0°. Its volume is 15.196 Å³ per atom, 0.5% less than in r²SCAN+rVV10. This is the smallest cell with its shortest edges, and all directions below refer to it.

| Atom | Element | x | y | z |
| --- | --- | --- | --- | --- |
| 1 | Si | 0.0000 | 0.8087 | 0.9472 |
| 2 | Si | 0.0000 | 0.3087 | 0.0528 |
| 3 | Si | 0.5000 | 0.7800 | 0.1521 |
| 4 | Si | 0.5000 | 0.2800 | 0.8479 |
| 5 | Si | 0.0000 | 0.5690 | 0.7655 |
| 6 | Si | 0.0000 | 0.0690 | 0.2345 |
| 7 | Ni | 0.5000 | 0.7771 | 0.8389 |
| 8 | Ni | 0.5000 | 0.2771 | 0.1611 |
| 9 | Ni | 0.5000 | 0.0455 | 0.0002 |
| 10 | Ni | 0.5000 | 0.5455 | 0.9998 |
| 11 | Ni | 0.0000 | 0.5818 | 0.2280 |
| 12 | Ni | 0.0000 | 0.0818 | 0.7720 |
| 13 | In | 0.0000 | 0.8585 | 0.4259 |
| 14 | In | 0.5000 | 0.3767 | 0.3621 |
| 15 | In | 0.5000 | 0.8767 | 0.6379 |
| 16 | In | 0.0000 | 0.3585 | 0.5741 |

It was repeated 4×3×2 times, which gives 384 atoms and a box 14.1 Å wide at its narrowest. The time step was 3 fs, set by the lightest atom.

### Heating until it flows

Three independent runs began at 100 K and were heated at 20 K/ps at zero pressure, with the cell free to change size and shape. The first run's table has every element. Each row is a mean over 2 ps. An element's order is the projection of its 20 strongest Bragg amplitudes on those of the crystal at rest, Re Σ F(hkl) F₀(hkl)* / Σ |F₀(hkl)|². Vibration lowers it gently, and melting takes it to 0. Its move is the mean squared shift, in Å², of its atoms' mean positions since two rows before. The order counts as lost from where its mean over the atoms stays under 0.25, which sliding layers or turning groups can bring about too. The box flows from where every element's move stays over 1.5 Å².

| T (K) | Enthalpy (meV/atom) | V (Å³/atom) | Si order | Ni order | In order | Mean order | Si move | Ni move | In move |
| --- | --- | --- | --- | --- | --- | --- | --- | --- | --- |
| 120 | 0.0 | 15.353 | 0.81 | 0.68 | 0.81 | 0.77 | 0.00 | 0.00 | 0.00 |
| 160 | 7.3 | 15.242 | 0.21 | 0.06 | 0.27 | 0.17 | 0.45 | 0.45 | 0.45 |
| 199 | 17.6 | 15.230 | -0.05 | -0.17 | 0.09 | -0.06 | 1.08 | 1.08 | 0.89 |
| 239 | 30.0 | 15.222 | 0.16 | 0.04 | 0.24 | 0.14 | 0.00 | 0.00 | 0.00 |
| 279 | 40.2 | 15.270 | 0.05 | -0.07 | 0.17 | 0.04 | 0.03 | 0.03 | 0.02 |
| 319 | 49.5 | 15.303 | 0.19 | 0.06 | 0.26 | 0.16 | 0.00 | 0.00 | 0.01 |
| 358 | 58.5 | 15.413 | 0.33 | 0.17 | 0.34 | 0.27 | 0.16 | 0.17 | 0.11 |
| 398 | 72.9 | 15.416 | 0.28 | 0.13 | 0.32 | 0.23 | 0.02 | 0.03 | 0.02 |
| 438 | 83.2 | 15.454 | 0.08 | -0.03 | 0.21 | 0.07 | 0.12 | 0.13 | 0.08 |
| 478 | 91.3 | 15.500 | -0.07 | -0.18 | 0.10 | -0.07 | 0.30 | 0.31 | 0.22 |
| 518 | 104.8 | 15.588 | -0.13 | -0.25 | 0.03 | -0.14 | 0.33 | 0.33 | 0.32 |
| 557 | 117.8 | 15.675 | -0.15 | -0.27 | 0.04 | -0.15 | 0.13 | 0.13 | 0.19 |
| 597 | 129.2 | 15.764 | -0.15 | -0.27 | 0.01 | -0.16 | 0.04 | 0.04 | 0.06 |
| 637 | 141.9 | 15.860 | -0.21 | -0.37 | 0.04 | -0.21 | 0.29 | 0.29 | 0.30 |
| 677 | 148.2 | 15.837 | -0.23 | -0.39 | 0.03 | -0.22 | 0.31 | 0.31 | 0.33 |
| 716 | 163.1 | 15.864 | -0.23 | -0.39 | 0.03 | -0.22 | 0.03 | 0.03 | 0.06 |
| 756 | 171.8 | 15.880 | -0.22 | -0.38 | 0.03 | -0.22 | 0.02 | 0.02 | 0.10 |
| 796 | 181.9 | 15.864 | -0.23 | -0.39 | 0.04 | -0.22 | 0.03 | 0.03 | 0.11 |
| 836 | 195.8 | 15.914 | -0.21 | -0.36 | 0.06 | -0.20 | 0.02 | 0.02 | 0.06 |
| 876 | 210.8 | 16.056 | -0.20 | -0.34 | 0.06 | -0.19 | 0.02 | 0.02 | 0.07 |
| 915 | 211.8 | 16.019 | -0.20 | -0.35 | 0.03 | -0.20 | 0.05 | 0.05 | 0.14 |
| 955 | 224.6 | 16.107 | -0.19 | -0.33 | 0.05 | -0.18 | 0.11 | 0.12 | 0.17 |
| 995 | 238.8 | 16.174 | -0.19 | -0.30 | 0.05 | -0.17 | 0.18 | 0.18 | 0.23 |
| 1035 | 253.3 | 16.232 | -0.20 | -0.34 | 0.03 | -0.20 | 0.07 | 0.08 | 0.12 |
| 1074 | 268.8 | 16.306 | -0.19 | -0.32 | 0.05 | -0.18 | 0.05 | 0.05 | 0.16 |
| 1114 | 289.5 | 16.497 | -0.21 | -0.35 | 0.04 | -0.20 | 0.02 | 0.03 | 0.22 |
| 1154 | 291.9 | 16.426 | -0.20 | -0.32 | 0.04 | -0.18 | 0.11 | 0.14 | 0.70 |
| 1194 | 306.5 | 16.649 | -0.19 | -0.31 | 0.05 | -0.17 | 0.02 | 0.03 | 1.83 |
| 1234 | 327.7 | 16.635 | -0.17 | -0.29 | 0.05 | -0.16 | 0.02 | 0.04 | 3.42 |
| 1273 | 337.3 | 16.575 | -0.14 | -0.22 | 0.05 | -0.12 | 0.17 | 0.22 | 2.49 |
| 1313 | 361.0 | 16.704 | -0.10 | -0.18 | 0.09 | -0.08 | 0.05 | 0.09 | 3.60 |
| 1353 | 365.8 | 16.756 | -0.12 | -0.19 | 0.07 | -0.10 | 0.51 | 0.59 | 2.88 |
| 1393 | 390.5 | 16.863 | -0.06 | -0.07 | 0.06 | -0.04 | 0.94 | 1.05 | 4.26 |
| 1433 | 394.6 | 16.909 | -0.15 | -0.23 | 0.05 | -0.13 | 0.25 | 0.34 | 6.92 |
| 1472 | 416.9 | 17.055 | -0.03 | -0.04 | 0.05 | -0.01 | 2.43 | 2.52 | 7.28 |
| 1512 | 460.2 | 17.243 | -0.02 | -0.02 | 0.06 | 0.00 | 0.86 | 1.24 | 9.35 |
| 1552 | 504.1 | 17.257 | -0.01 | -0.03 | 0.04 | 0.00 | 1.98 | 2.35 | 12.11 |
| 1592 | 553.1 | 17.329 | 0.02 | 0.00 | 0.04 | 0.02 | 6.59 | 5.89 | 12.33 |
| 1631 | 588.9 | 17.399 | 0.03 | 0.06 | 0.04 | 0.04 | 7.31 | 6.53 | 11.18 |
| 1671 | 604.4 | 17.718 | 0.04 | 0.04 | 0.04 | 0.04 | 10.66 | 9.99 | 16.16 |
| 1711 | 595.7 | 17.357 | 0.05 | 0.03 | 0.04 | 0.04 | 11.33 | 11.14 | 16.41 |

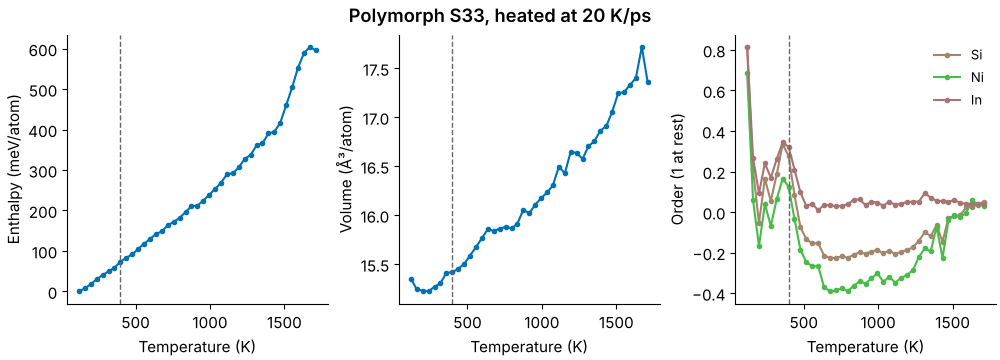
The enthalpy (from the first point), volume and each element's order as polymorph S33 is heated at 20 K/ps in the learned potential. The dashed line, at 398 K, is where the order's mean over the atoms falls under 0.25 for good.

Heated at 20 K/ps, the crystal lost its order at about 398 K, and all its atoms flowed from about 1552 K.

Another run, with the order's mean over the atoms, and the least move among the elements:

| T (K) | Enthalpy (meV/atom) | V (Å³/atom) | Mean order | Move |
| --- | --- | --- | --- | --- |
| 120 | 0.0 | 15.304 | 0.85 | 0.00 |
| 160 | 8.7 | 15.332 | 0.44 | 0.17 |
| 199 | 18.4 | 15.215 | 0.11 | 0.70 |
| 239 | 28.2 | 15.220 | 0.01 | 0.22 |
| 279 | 40.2 | 15.277 | 0.17 | 0.01 |
| 319 | 51.3 | 15.311 | -0.01 | 0.00 |
| 358 | 61.6 | 15.315 | 0.07 | 0.01 |
| 398 | 68.5 | 15.361 | 0.06 | 0.01 |
| 438 | 85.5 | 15.377 | 0.07 | 0.00 |
| 478 | 92.9 | 15.448 | 0.06 | 0.00 |
| 518 | 104.2 | 15.496 | -0.07 | 0.06 |
| 557 | 116.7 | 15.610 | -0.11 | 0.10 |
| 597 | 125.7 | 15.640 | -0.13 | 0.12 |
| 637 | 138.7 | 15.862 | -0.20 | 0.49 |
| 677 | 145.9 | 15.841 | -0.23 | 0.30 |
| 716 | 157.7 | 15.794 | -0.17 | 0.06 |
| 756 | 173.4 | 15.882 | -0.21 | 0.01 |
| 796 | 188.4 | 16.001 | -0.23 | 0.10 |
| 836 | 198.0 | 16.046 | -0.22 | 0.02 |
| 876 | 208.2 | 16.099 | -0.21 | 0.02 |
| 915 | 224.4 | 16.231 | -0.19 | 0.02 |
| 955 | 223.0 | 16.129 | -0.21 | 0.02 |
| 995 | 239.2 | 16.214 | -0.21 | 0.05 |
| 1035 | 255.3 | 16.251 | -0.19 | 0.03 |
| 1074 | 267.2 | 16.295 | -0.20 | 0.06 |
| 1114 | 285.7 | 16.372 | -0.18 | 0.03 |
| 1154 | 286.4 | 16.291 | -0.19 | 0.02 |
| 1194 | 308.8 | 16.372 | -0.19 | 0.01 |
| 1234 | 322.2 | 16.404 | 0.14 | 0.07 |
| 1273 | 341.1 | 16.604 | 0.10 | 0.17 |
| 1313 | 358.9 | 16.702 | 0.03 | 0.21 |
| 1353 | 383.0 | 16.882 | -0.09 | 0.09 |
| 1393 | 374.4 | 16.691 | -0.06 | 0.15 |
| 1433 | 396.0 | 16.854 | 0.01 | 0.40 |
| 1472 | 443.6 | 17.133 | -0.05 | 0.58 |
| 1512 | 468.9 | 17.129 | -0.09 | 0.62 |
| 1552 | 505.9 | 17.203 | 0.01 | 1.10 |
| 1592 | 550.4 | 17.373 | 0.00 | 3.45 |
| 1631 | 595.5 | 17.411 | 0.02 | 7.73 |
| 1671 | 596.6 | 17.114 | 0.02 | 11.62 |
| 1711 | 612.9 | 17.341 | 0.02 | 10.28 |
| 1751 | 632.5 | 17.403 | 0.03 | 10.56 |

Another run, with the order's mean over the atoms, and the least move among the elements:

| T (K) | Enthalpy (meV/atom) | V (Å³/atom) | Mean order | Move |
| --- | --- | --- | --- | --- |
| 120 | 0.0 | 15.306 | 0.92 | 0.00 |
| 160 | 9.1 | 15.321 | 0.94 | 0.01 |
| 199 | 18.5 | 15.358 | 0.97 | 0.03 |
| 239 | 29.3 | 15.419 | 0.84 | 0.12 |
| 279 | 38.6 | 15.537 | 0.49 | 0.46 |
| 319 | 53.0 | 15.548 | 0.51 | 0.13 |
| 358 | 61.5 | 15.568 | 0.61 | 0.05 |
| 398 | 75.1 | 15.575 | 0.78 | 0.21 |
| 438 | 84.0 | 15.664 | 0.89 | 0.30 |
| 478 | 94.1 | 15.684 | 0.84 | 0.16 |
| 518 | 106.6 | 15.738 | 0.88 | 0.07 |
| 557 | 118.2 | 15.808 | 0.86 | 0.02 |
| 597 | 127.4 | 15.767 | 0.81 | 0.07 |
| 637 | 137.5 | 15.793 | 0.83 | 0.01 |
| 677 | 144.1 | 15.888 | 0.85 | 0.14 |
| 716 | 156.7 | 15.932 | 0.82 | 0.00 |
| 756 | 179.4 | 16.035 | 0.82 | 0.02 |
| 796 | 181.6 | 16.063 | 0.83 | 0.07 |
| 836 | 192.1 | 16.078 | 0.81 | 0.09 |
| 876 | 209.1 | 16.191 | 0.82 | 0.03 |
| 915 | 230.9 | 16.231 | 0.82 | 0.05 |
| 955 | 227.6 | 16.285 | 0.82 | 0.01 |
| 995 | 246.1 | 16.216 | 0.79 | 0.01 |
| 1035 | 254.3 | 16.337 | 0.76 | 0.02 |
| 1074 | 270.9 | 16.372 | 0.70 | 0.07 |
| 1114 | 269.0 | 16.350 | 0.75 | 0.02 |
| 1154 | 293.8 | 16.536 | 0.73 | 0.21 |
| 1194 | 311.9 | 16.398 | 0.72 | 0.04 |
| 1234 | 320.5 | 16.473 | 0.71 | 0.01 |
| 1273 | 343.3 | 16.680 | 0.65 | 0.17 |
| 1313 | 364.6 | 16.696 | 0.67 | 0.05 |
| 1353 | 376.8 | 16.797 | 0.67 | 0.24 |
| 1393 | 406.0 | 16.915 | 0.41 | 0.57 |
| 1433 | 447.8 | 16.988 | 0.32 | 0.89 |
| 1472 | 470.0 | 17.150 | 0.38 | 1.38 |
| 1512 | 526.4 | 17.288 | 0.19 | 2.86 |
| 1552 | 555.0 | 17.243 | 0.03 | 6.02 |
| 1592 | 559.7 | 17.205 | 0.02 | 7.74 |
| 1631 | 567.9 | 17.273 | 0.03 | 9.64 |
| 1671 | 590.2 | 17.290 | 0.03 | 8.40 |
| 1711 | 620.8 | 17.287 | 0.03 | 9.20 |

Read in the same way, the runs give:

| Run | Order lost (K) | Flows (K) |
| --- | --- | --- |
| 1 | 398 | 1552 |
| 2 | 199 | 1592 |
| 3 | 1512 | 1512 |

Over 3 independent heating runs the order was lost at 703 ± 408 K. That error is the runs' scatter, and leaves out the potential's own. It is the standard error of the mean, or half the step between rows if that is larger.

It lost its order well before it flowed. So there is no melting point, and the heating gives only an upper bound on where this structure survives.

### Runs at fixed temperatures

Independent runs began from the crystal at rest. Each settled for 10 ps and was measured for 20 ps at zero pressure, and then ran for 20 ps in its mean cell with a weak thermostat, so that the vibrations are undisturbed. The temperatures were chosen from the runs above. The enthalpy is measured from the crystal at rest, and errors are from five blocks.

| T set (K) | T found (K) | Enthalpy (meV/atom) | V (Å³/atom) | a (Å) | b (Å) | c (Å) | α (°) | β (°) | γ (°) |
| --- | --- | --- | --- | --- | --- | --- | --- | --- | --- |
| 100 | 101 | 22.7 ± 0.2 | 15.103 ± 0.006 | 3.764 ± 0.001 | 4.752 ± 0.001 | 13.511 ± 0.010 | 89.94 ± 0.02 | 90.02 ± 0.10 | 89.95 ± 0.01 |
| 200 | 202 | 49.3 ± 0.5 | 15.186 ± 0.004 | 3.771 ± 0.002 | 4.757 ± 0.002 | 13.544 ± 0.007 | 89.95 ± 0.07 | 89.78 ± 0.14 | 89.95 ± 0.03 |
| 300 | 298 | 74.8 ± 0.5 | 15.261 ± 0.006 | 3.774 ± 0.002 | 4.762 ± 0.002 | 13.587 ± 0.010 | 90.01 ± 0.07 | 90.29 ± 0.24 | 90.04 ± 0.04 |
| 350 | 348 | 91.4 ± 1.3 | 15.536 ± 0.012 | 3.775 ± 0.003 | 4.722 ± 0.002 | 13.954 ± 0.019 | 88.25 ± 0.46 | 89.55 ± 0.27 | 90.09 ± 0.02 |

A run that is still changing shows a drift. These are successive tenths of each measured stretch, as the enthalpy in meV per atom and V in Å³ per atom.

| Tenth | 100 K | 200 K | 300 K | 350 K |
| --- | --- | --- | --- | --- |
| 1 | 23.8, 15.139 | 48.8, 15.188 | 76.4, 15.277 | 95.7, 15.517 |
| 2 | 23.2, 15.111 | 47.2, 15.204 | 74.7, 15.272 | 93.9, 15.516 |
| 3 | 22.4, 15.083 | 48.2, 15.185 | 74.1, 15.254 | 93.3, 15.599 |
| 4 | 21.9, 15.110 | 49.3, 15.170 | 74.1, 15.266 | 94.4, 15.566 |
| 5 | 22.5, 15.101 | 49.2, 15.164 | 75.5, 15.268 | 93.1, 15.522 |
| 6 | 22.1, 15.091 | 49.0, 15.182 | 73.5, 15.273 | 88.6, 15.520 |
| 7 | 22.8, 15.103 | 50.4, 15.179 | 73.4, 15.250 | 86.8, 15.567 |
| 8 | 22.8, 15.109 | 50.7, 15.206 | 73.9, 15.235 | 88.7, 15.495 |
| 9 | 24.0, 15.103 | 49.3, 15.184 | 76.2, 15.258 | 91.4, 15.535 |
| 10 | 22.0, 15.084 | 51.0, 15.195 | 76.4, 15.261 | 88.4, 15.525 |

### Whether it survives

The last frame of each run was relaxed at 0 K, cell and all. A crystal that only vibrated returns to its starting energy, one that gathered defects ends above it, and an end below it is a lower structure or distortion that this box can hold. The framework counts as standing if the order's mean over the atoms is over 0.2 and some element's is over 0.3.

| T (K) | Si order | Ni order | In order | Mean order | Relaxed energy (meV/atom) | Relaxed V (Å³/atom) | Atoms off their sites |
| --- | --- | --- | --- | --- | --- | --- | --- |
| 100 | 0.09 | -0.04 | 0.18 | 0.06 | -3.6 | 15.014 | 144 Si, 144 Ni, 96 In |
| 200 | 0.09 | -0.04 | 0.18 | 0.06 | -3.6 | 15.012 | 144 Si, 144 Ni, 96 In |
| 300 | 0.11 | -0.02 | 0.19 | 0.08 | -3.6 | 15.015 | 144 Si, 144 Ni, 96 In |
| 350 | 0.92 | 0.90 | 0.87 | 0.90 | -3.6 | 15.012 | 96 In |

The framework stood for 50 ps at 350 K. It lost most or all of its order at 100, 200 and 300 K, whether by melting, by groups that turn or slide, or by a change of structure. That from 350 K ended 3.6 meV per atom below the starting structure, with 96 atoms more than 0.7 Å from any starting site of their element, and 100, 200 and 300 K gave a lower state too. No element's own diffusion was resolved while the framework stood.

Lost order needn't be melting: an element whose atoms stay, or that keeps a reflection well above chance (2/√atoms), is still ordered, as when groups turn or layers or chains slide. Its size is the Bragg amplitude per atom, at most 1, over three frames from the last fifth of the run, and only reflections over chance or 0.5 at rest are searched.

| T (K) | element | atoms | beyond 2 Å | beyond 6 Å | its strongest reflection | at rest | at the end | chance can give |
| --- | --- | --- | --- | --- | --- | --- | --- | --- |
| 100 | Si | 144 | 0 | 0 | 2 0 0 | 1.00 | 0.99 | 0.17 |
| 100 | Ni | 144 | 0 | 0 | 2 0 0 | 1.00 | 0.99 | 0.17 |
| 100 | In | 96 | 0 | 0 | 2 0 0 | 1.00 | 0.96 | 0.20 |
| 200 | Si | 144 | 0 | 0 | 2 0 0 | 1.00 | 0.97 | 0.17 |
| 200 | Ni | 144 | 0 | 0 | 2 0 0 | 1.00 | 0.97 | 0.17 |
| 200 | In | 96 | 0 | 0 | 2 0 0 | 1.00 | 0.91 | 0.20 |
| 300 | Si | 144 | 0 | 0 | 2 0 0 | 1.00 | 0.94 | 0.17 |
| 300 | Ni | 144 | 0 | 0 | 2 0 0 | 1.00 | 0.93 | 0.17 |
| 300 | In | 96 | 0 | 0 | 2 0 0 | 1.00 | 0.87 | 0.20 |

### Thermal motion

The atoms' paths were followed over the last 40 ps of each run.

The mean squared displacement of Si, in Å²:

| Time (ps) | 100 K | 200 K | 300 K | 350 K |
| --- | --- | --- | --- | --- |
| 0.05 | 0.013 | 0.026 | 0.039 | 0.042 |
| 0.10 | 0.014 | 0.028 | 0.044 | 0.044 |
| 0.15 | 0.018 | 0.033 | 0.051 | 0.048 |
| 0.26 | 0.021 | 0.035 | 0.054 | 0.050 |
| 0.46 | 0.029 | 0.035 | 0.056 | 0.053 |
| 0.77 | 0.041 | 0.039 | 0.064 | 0.061 |
| 1.33 | 0.034 | 0.044 | 0.075 | 0.079 |
| 2.29 | 0.036 | 0.038 | 0.072 | 0.116 |
| 3.98 | 0.035 | 0.039 | 0.055 | 0.136 |
| 6.02 | 0.037 | 0.036 | 0.073 | 0.135 |
| 8.01 | 0.038 | 0.043 | 0.066 | 0.153 |
| 10.00 | 0.031 | 0.040 | 0.056 | 0.139 |
| 11.98 | 0.021 | 0.034 | 0.073 | 0.126 |
| 13.97 | 0.021 | 0.043 | 0.059 | 0.138 |
| 16.01 | 0.029 | 0.038 | 0.066 | 0.148 |

The mean squared displacement of Ni, in Å²:

| Time (ps) | 100 K | 200 K | 300 K | 350 K |
| --- | --- | --- | --- | --- |
| 0.05 | 0.009 | 0.019 | 0.028 | 0.029 |
| 0.10 | 0.019 | 0.038 | 0.058 | 0.058 |
| 0.15 | 0.022 | 0.043 | 0.066 | 0.065 |
| 0.26 | 0.023 | 0.039 | 0.060 | 0.057 |
| 0.46 | 0.031 | 0.040 | 0.063 | 0.060 |
| 0.77 | 0.043 | 0.044 | 0.070 | 0.069 |
| 1.33 | 0.036 | 0.047 | 0.082 | 0.085 |
| 2.29 | 0.037 | 0.042 | 0.078 | 0.123 |
| 3.98 | 0.037 | 0.044 | 0.061 | 0.144 |
| 6.02 | 0.040 | 0.040 | 0.079 | 0.143 |
| 8.01 | 0.040 | 0.048 | 0.071 | 0.161 |
| 10.00 | 0.033 | 0.044 | 0.063 | 0.146 |
| 11.98 | 0.023 | 0.038 | 0.078 | 0.134 |
| 13.97 | 0.024 | 0.048 | 0.065 | 0.145 |
| 16.01 | 0.030 | 0.041 | 0.070 | 0.151 |

The mean squared displacement of In, in Å²:

| Time (ps) | 100 K | 200 K | 300 K | 350 K |
| --- | --- | --- | --- | --- |
| 0.05 | 0.006 | 0.013 | 0.019 | 0.019 |
| 0.10 | 0.019 | 0.039 | 0.058 | 0.062 |
| 0.15 | 0.030 | 0.061 | 0.093 | 0.108 |
| 0.26 | 0.039 | 0.082 | 0.124 | 0.164 |
| 0.46 | 0.043 | 0.085 | 0.128 | 0.206 |
| 0.77 | 0.043 | 0.068 | 0.107 | 0.195 |
| 1.33 | 0.043 | 0.074 | 0.115 | 0.207 |
| 2.29 | 0.039 | 0.060 | 0.105 | 0.265 |
| 3.98 | 0.044 | 0.077 | 0.110 | 0.276 |
| 6.02 | 0.042 | 0.065 | 0.117 | 0.273 |
| 8.01 | 0.045 | 0.076 | 0.112 | 0.291 |
| 10.00 | 0.042 | 0.073 | 0.108 | 0.315 |
| 11.98 | 0.032 | 0.066 | 0.117 | 0.298 |
| 13.97 | 0.032 | 0.074 | 0.106 | 0.316 |
| 16.01 | 0.038 | 0.065 | 0.110 | 0.298 |

U is the variance of an atom's position along one direction, for the atoms that kept to one site, with their mean position over each picosecond within 1 Å of it, and B = 8π²U is the thermal factor that diffraction would measure. Their errors are from the scatter among copies of one site, and from how far the run was off its temperature, and are doubled, since the copies don't move independently. The counts and the furthest move compare an atom's mean position in the last picosecond with that in the first, so they leave out vibration and fast turning. D is a sixth of the slope of the mean squared displacement, between a tenth and four tenths of the run. It is resolved if it's over three times its error, from resampling the atoms, and ten atoms went beyond 2 Å, or if it's over twice its error and five went beyond 6 Å. The element then diffuses if two went beyond 6 Å, and otherwise D is an upper limit. Short of that, it changes place if any atom went beyond 2 Å, and strays if over a quarter of its atoms didn't keep to one site. Otherwise it vibrates, off its site if half its atoms ended over 0.5 Å from any. The box counts as shifted if a fifth of every element went beyond 2 Å, or lay off its sites once relaxed (half, if that changed the energy by over 1.5 meV per atom). U and B are then upper limits, and only an element that went half as far again as any other gets a D. A run that lost its order gets no D, which would not be this crystal's.

| T (K) | Element | Atoms | Kept one site | Median from a site (Å) | U (Å²) | B (Å²) | Over 2 Å | Over 6 Å | Furthest (Å) | D (cm²/s) | Verdict |
| --- | --- | --- | --- | --- | --- | --- | --- | --- | --- | --- | --- |
| 100 | Si | 144 | 0 | 1.06 | none | none | 0 | 0 | 0.2 | not given | order lost |
| 100 | Ni | 144 | 0 | 1.05 | none | none | 0 | 0 | 0.2 | not given | order lost |
| 100 | In | 96 | 0 | 1.06 | none | none | 0 | 0 | 0.2 | not given | order lost |
| 200 | Si | 144 | 0 | 1.07 | none | none | 0 | 0 | 0.2 | not given | order lost |
| 200 | Ni | 144 | 0 | 1.07 | none | none | 0 | 0 | 0.2 | not given | order lost |
| 200 | In | 96 | 0 | 1.07 | none | none | 0 | 0 | 0.2 | not given | order lost |
| 300 | Si | 144 | 0 | 1.00 | none | none | 0 | 0 | 0.3 | not given | order lost |
| 300 | Ni | 144 | 0 | 0.99 | none | none | 0 | 0 | 0.3 | not given | order lost |
| 300 | In | 96 | 0 | 1.01 | none | none | 0 | 0 | 0.3 | not given | order lost |
| 350 | Si | 144 | 144 | 0.20 | 0.0220 ± 0.0004 | 1.74 ± 0.03 | 0 | 0 | 0.4 | not resolved | vibrates |
| 350 | Ni | 144 | 144 | 0.20 | 0.0231 ± 0.0004 | 1.82 ± 0.03 | 0 | 0 | 0.4 | not resolved | vibrates |
| 350 | In | 96 | 96 | 0.29 | 0.0456 ± 0.0015 | 3.60 ± 0.12 | 0 | 0 | 0.6 | not resolved | vibrates |

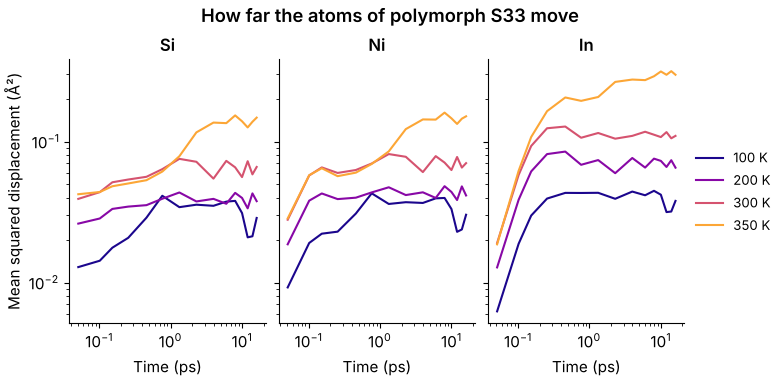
Each element's mean squared displacement against time in polymorph S33, with no defects put in. A level line is bounded motion, such as vibration or a group's turning, and one that keeps rising is hopping, diffusion or the sliding of layers or chains, or, in a run that lost its order, flow.

### Radial distributions

g(r) is the density of one element's atoms at a distance r from another's, over their mean density. It was gathered in the mean cell in steps of 0.05 Å, and is printed in steps of 0.1 Å from the first that isn't empty.

At 100 K:

| r (Å) | Si–Si | Si–Ni | Si–In | Ni–Ni | Ni–In | In–In |
| --- | --- | --- | --- | --- | --- | --- |
| 2.15 | 0 | 0.01 | 0 | 0 | 0 | 0 |
| 2.25 | 0 | 4.85 | 0 | 0.01 | 0 | 0 |
| 2.35 | 0 | 16.75 | 0 | 2.98 | 0 | 0 |
| 2.45 | 0.33 | 7.97 | 0 | 4.06 | 0 | 0 |
| 2.55 | 4.12 | 1.02 | 0 | 7.32 | 0.01 | 0 |
| 2.65 | 3.43 | 0.28 | 0.33 | 2.51 | 1.04 | 0 |
| 2.75 | 3.19 | 0.36 | 1.21 | 0.07 | 3.95 | 0 |
| 2.85 | 0.97 | 0.36 | 1.47 | 0 | 2.56 | 0.71 |
| 2.95 | 0.07 | 0.22 | 2.19 | 0 | 0.60 | 5.58 |
| 3.05 | 0.06 | 0.05 | 0.58 | 0 | 0.08 | 8.32 |
| 3.15 | 1.34 | 0 | 0.02 | 0 | 0.01 | 8.07 |
| 3.25 | 2.83 | 0 | 0.01 | 0 | 0 | 4.79 |
| 3.35 | 3.67 | 0 | 0.22 | 0 | 0 | 1.90 |
| 3.45 | 3.19 | 0.01 | 0.67 | 0.09 | 0 | 0.46 |
| 3.55 | 0.42 | 0.16 | 0.39 | 0.48 | 0 | 0.43 |
| 3.65 | 0.47 | 0.76 | 0.04 | 1.65 | 0 | 1.42 |
| 3.75 | 3.01 | 0.58 | 0 | 3.80 | 0 | 2.55 |
| 3.85 | 1.09 | 0.16 | 0.10 | 2.86 | 0 | 1.70 |
| 3.95 | 1.21 | 0.63 | 0.55 | 1.45 | 0 | 0.54 |
| 4.05 | 2.02 | 2.13 | 1.23 | 0.44 | 0 | 0.26 |
| 4.15 | 0.60 | 2.43 | 1.57 | 1.29 | 0.07 | 0.88 |
| 4.25 | 0.24 | 2.56 | 0.87 | 1.83 | 0.26 | 1.92 |
| 4.35 | 0.55 | 4.12 | 0.49 | 2.02 | 0.77 | 1.70 |
| 4.45 | 0.35 | 5.03 | 0.39 | 3.49 | 1.57 | 0.66 |
| 4.55 | 0.56 | 2.01 | 0.94 | 3.28 | 1.44 | 0.71 |
| 4.65 | 3.18 | 0.50 | 1.45 | 1.33 | 1.78 | 1.97 |
| 4.75 | 3.07 | 0.35 | 0.74 | 2.01 | 1.49 | 3.63 |
| 4.85 | 0.89 | 0.08 | 0.32 | 0.44 | 0.97 | 2.91 |
| 4.95 | 0.05 | 0 | 0.37 | 0.11 | 0.82 | 1.07 |
| 5.05 | 0.04 | 0.05 | 0.56 | 0.51 | 0.76 | 0.19 |
| 5.15 | 0.21 | 0.36 | 0.61 | 0.22 | 0.65 | 0.09 |
| 5.25 | 0.34 | 0.45 | 0.14 | 0.01 | 0.32 | 0.39 |
| 5.35 | 0.19 | 0.35 | 0.28 | 0 | 0.25 | 0.63 |
| 5.45 | 0.36 | 0.98 | 1.16 | 0.08 | 0.38 | 0.45 |
| 5.55 | 0.99 | 1.25 | 1.20 | 0.77 | 0.47 | 0.11 |
| 5.65 | 1.77 | 1.35 | 0.70 | 1.40 | 0.64 | 0.01 |
| 5.75 | 1.79 | 1.99 | 0.60 | 1.21 | 0.96 | 0.08 |
| 5.85 | 1.22 | 2.41 | 0.63 | 1.66 | 0.96 | 0.56 |
| 5.95 | 1.88 | 1.03 | 0.80 | 1.68 | 0.86 | 2.22 |

At 200 K:

| r (Å) | Si–Si | Si–Ni | Si–In | Ni–Ni | Ni–In | In–In |
| --- | --- | --- | --- | --- | --- | --- |
| 2.15 | 0 | 0.21 | 0 | 0 | 0 | 0 |
| 2.25 | 0 | 5.78 | 0 | 0.11 | 0 | 0 |
| 2.35 | 0.02 | 14.43 | 0 | 2.63 | 0 | 0 |
| 2.45 | 0.71 | 8.23 | 0 | 4.50 | 0 | 0 |
| 2.55 | 3.62 | 1.91 | 0.03 | 6.38 | 0.13 | 0 |
| 2.65 | 3.77 | 0.39 | 0.40 | 2.95 | 1.41 | 0 |
| 2.75 | 2.57 | 0.32 | 1.08 | 0.39 | 3.05 | 0.09 |
| 2.85 | 1.21 | 0.32 | 1.46 | 0.02 | 2.46 | 1.45 |
| 2.95 | 0.26 | 0.22 | 1.68 | 0 | 0.92 | 5.33 |
| 3.05 | 0.27 | 0.10 | 0.96 | 0 | 0.22 | 8.02 |
| 3.15 | 1.27 | 0.03 | 0.17 | 0 | 0.04 | 7.13 |
| 3.25 | 2.68 | 0 | 0.05 | 0 | 0.01 | 4.65 |
| 3.35 | 3.38 | 0 | 0.26 | 0.02 | 0 | 2.26 |
| 3.45 | 2.95 | 0.04 | 0.51 | 0.14 | 0 | 1.00 |
| 3.55 | 0.96 | 0.26 | 0.39 | 0.56 | 0 | 0.82 |
| 3.65 | 0.78 | 0.58 | 0.13 | 1.69 | 0 | 1.41 |
| 3.75 | 2.26 | 0.55 | 0.02 | 3.06 | 0 | 1.83 |
| 3.85 | 1.55 | 0.30 | 0.15 | 2.93 | 0 | 1.54 |
| 3.95 | 1.38 | 0.75 | 0.58 | 1.69 | 0 | 0.82 |
| 4.05 | 1.65 | 1.86 | 1.13 | 0.76 | 0.02 | 0.62 |
| 4.15 | 0.75 | 2.36 | 1.32 | 1.23 | 0.10 | 1.03 |
| 4.25 | 0.37 | 2.85 | 0.98 | 1.79 | 0.36 | 1.47 |
| 4.35 | 0.41 | 3.94 | 0.61 | 2.21 | 0.80 | 1.59 |
| 4.45 | 0.40 | 4.29 | 0.53 | 3.06 | 1.33 | 1.03 |
| 4.55 | 0.92 | 2.48 | 0.86 | 2.90 | 1.51 | 1.25 |
| 4.65 | 2.61 | 0.77 | 1.11 | 1.89 | 1.61 | 1.99 |
| 4.75 | 2.82 | 0.34 | 0.82 | 1.79 | 1.40 | 2.74 |
| 4.85 | 1.23 | 0.14 | 0.48 | 0.70 | 1.04 | 2.34 |
| 4.95 | 0.21 | 0.04 | 0.41 | 0.21 | 0.84 | 1.41 |
| 5.05 | 0.08 | 0.09 | 0.53 | 0.39 | 0.78 | 0.58 |
| 5.15 | 0.19 | 0.30 | 0.53 | 0.25 | 0.66 | 0.30 |
| 5.25 | 0.28 | 0.40 | 0.29 | 0.05 | 0.45 | 0.39 |
| 5.35 | 0.25 | 0.48 | 0.39 | 0.02 | 0.31 | 0.56 |
| 5.45 | 0.43 | 0.88 | 0.94 | 0.17 | 0.36 | 0.40 |
| 5.55 | 0.92 | 1.18 | 1.09 | 0.69 | 0.49 | 0.17 |
| 5.65 | 1.56 | 1.38 | 0.82 | 1.22 | 0.64 | 0.07 |
| 5.75 | 1.72 | 1.92 | 0.66 | 1.30 | 0.86 | 0.30 |
| 5.85 | 1.45 | 2.13 | 0.65 | 1.52 | 0.93 | 1.01 |
| 5.95 | 1.88 | 1.34 | 0.80 | 1.82 | 0.90 | 2.23 |

At 300 K:

| r (Å) | Si–Si | Si–Ni | Si–In | Ni–Ni | Ni–In | In–In |
| --- | --- | --- | --- | --- | --- | --- |
| 2.15 | 0 | 0.55 | 0 | 0 | 0 | 0 |
| 2.25 | 0 | 6.44 | 0 | 0.22 | 0 | 0 |
| 2.35 | 0.03 | 12.90 | 0 | 2.58 | 0 | 0 |
| 2.45 | 0.97 | 8.09 | 0 | 4.91 | 0.01 | 0 |
| 2.55 | 3.35 | 2.52 | 0.05 | 5.67 | 0.29 | 0 |
| 2.65 | 3.59 | 0.67 | 0.38 | 2.93 | 1.49 | 0 |
| 2.75 | 2.49 | 0.31 | 1.08 | 0.67 | 2.50 | 0.23 |
| 2.85 | 1.26 | 0.25 | 1.45 | 0.08 | 2.20 | 1.85 |
| 2.95 | 0.47 | 0.20 | 1.51 | 0.01 | 1.09 | 5.15 |
| 3.05 | 0.55 | 0.10 | 0.92 | 0 | 0.41 | 7.34 |
| 3.15 | 1.35 | 0.04 | 0.33 | 0 | 0.16 | 6.53 |
| 3.25 | 2.47 | 0 | 0.17 | 0.02 | 0.04 | 4.39 |
| 3.35 | 3.16 | 0.01 | 0.27 | 0.07 | 0.01 | 2.71 |
| 3.45 | 2.71 | 0.07 | 0.42 | 0.25 | 0 | 1.65 |
| 3.55 | 1.30 | 0.26 | 0.34 | 0.75 | 0 | 1.17 |
| 3.65 | 1.00 | 0.52 | 0.17 | 1.65 | 0 | 1.31 |
| 3.75 | 1.91 | 0.54 | 0.09 | 2.75 | 0 | 1.54 |
| 3.85 | 1.63 | 0.43 | 0.23 | 2.77 | 0 | 1.30 |
| 3.95 | 1.38 | 0.86 | 0.58 | 1.75 | 0.01 | 0.98 |
| 4.05 | 1.51 | 1.73 | 1.00 | 1.02 | 0.03 | 0.88 |
| 4.15 | 0.95 | 2.30 | 1.20 | 1.31 | 0.14 | 1.02 |
| 4.25 | 0.48 | 2.95 | 0.99 | 1.78 | 0.36 | 1.30 |
| 4.35 | 0.37 | 3.81 | 0.68 | 2.28 | 0.74 | 1.35 |
| 4.45 | 0.43 | 3.96 | 0.63 | 2.85 | 1.21 | 1.40 |
| 4.55 | 1.07 | 2.58 | 0.85 | 2.69 | 1.50 | 1.62 |
| 4.65 | 2.39 | 1.06 | 0.97 | 2.01 | 1.47 | 1.84 |
| 4.75 | 2.61 | 0.39 | 0.81 | 1.71 | 1.37 | 2.10 |
| 4.85 | 1.32 | 0.14 | 0.52 | 0.83 | 1.07 | 1.91 |
| 4.95 | 0.36 | 0.07 | 0.44 | 0.31 | 0.93 | 1.39 |
| 5.05 | 0.12 | 0.13 | 0.54 | 0.33 | 0.82 | 0.93 |
| 5.15 | 0.17 | 0.27 | 0.51 | 0.25 | 0.68 | 0.60 |
| 5.25 | 0.24 | 0.39 | 0.36 | 0.09 | 0.47 | 0.46 |
| 5.35 | 0.29 | 0.53 | 0.46 | 0.06 | 0.33 | 0.44 |
| 5.45 | 0.49 | 0.84 | 0.82 | 0.23 | 0.34 | 0.39 |
| 5.55 | 0.97 | 1.19 | 0.96 | 0.70 | 0.47 | 0.29 |
| 5.65 | 1.52 | 1.44 | 0.83 | 1.13 | 0.64 | 0.32 |
| 5.75 | 1.64 | 1.81 | 0.69 | 1.35 | 0.77 | 0.61 |
| 5.85 | 1.56 | 1.93 | 0.69 | 1.52 | 0.89 | 1.25 |
| 5.95 | 1.85 | 1.48 | 0.77 | 1.79 | 0.92 | 2.12 |

At 350 K:

| r (Å) | Si–Si | Si–Ni | Si–In | Ni–Ni | Ni–In | In–In |
| --- | --- | --- | --- | --- | --- | --- |
| 2.05 | 0 | 0.01 | 0 | 0 | 0 | 0 |
| 2.15 | 0 | 0.67 | 0 | 0 | 0 | 0 |
| 2.25 | 0 | 6.96 | 0 | 0.52 | 0 | 0 |
| 2.35 | 0.05 | 13.17 | 0 | 3.12 | 0 | 0 |
| 2.45 | 0.88 | 8.04 | 0 | 5.39 | 0.01 | 0 |
| 2.55 | 3.00 | 2.58 | 0.03 | 5.62 | 0.23 | 0 |
| 2.65 | 3.45 | 0.70 | 0.23 | 2.39 | 1.01 | 0 |
| 2.75 | 2.57 | 0.29 | 0.78 | 0.50 | 1.93 | 0.18 |
| 2.85 | 1.55 | 0.24 | 1.30 | 0.07 | 1.85 | 1.35 |
| 2.95 | 0.70 | 0.11 | 1.44 | 0 | 1.21 | 3.55 |
| 3.05 | 0.67 | 0.04 | 1.08 | 0 | 0.62 | 5.58 |
| 3.15 | 1.44 | 0.02 | 0.63 | 0 | 0.39 | 5.68 |
| 3.25 | 2.35 | 0 | 0.42 | 0.03 | 0.25 | 4.99 |
| 3.35 | 3.17 | 0 | 0.40 | 0.12 | 0.16 | 3.85 |
| 3.45 | 2.73 | 0.02 | 0.37 | 0.41 | 0.12 | 2.90 |
| 3.55 | 1.39 | 0.11 | 0.26 | 0.99 | 0.06 | 2.50 |
| 3.65 | 1.09 | 0.34 | 0.18 | 1.88 | 0.03 | 2.35 |
| 3.75 | 1.89 | 0.59 | 0.18 | 2.75 | 0.02 | 2.12 |
| 3.85 | 1.55 | 0.73 | 0.30 | 2.72 | 0.01 | 1.76 |
| 3.95 | 1.24 | 1.12 | 0.57 | 1.72 | 0.02 | 1.25 |
| 4.05 | 1.43 | 1.89 | 0.80 | 1.13 | 0.05 | 0.88 |
| 4.15 | 1.01 | 2.42 | 0.89 | 1.45 | 0.12 | 0.73 |
| 4.25 | 0.65 | 2.96 | 0.85 | 1.90 | 0.25 | 0.71 |
| 4.35 | 0.49 | 3.76 | 0.71 | 2.43 | 0.49 | 0.85 |
| 4.45 | 0.48 | 3.87 | 0.71 | 2.75 | 0.80 | 1.03 |
| 4.55 | 1.10 | 2.61 | 0.81 | 2.65 | 1.11 | 1.16 |
| 4.65 | 2.55 | 1.14 | 0.92 | 2.25 | 1.30 | 1.43 |
| 4.75 | 2.66 | 0.39 | 0.87 | 1.59 | 1.36 | 1.37 |
| 4.85 | 1.24 | 0.12 | 0.71 | 0.61 | 1.20 | 1.21 |
| 4.95 | 0.34 | 0.09 | 0.60 | 0.28 | 1.06 | 0.92 |
| 5.05 | 0.09 | 0.21 | 0.57 | 0.32 | 0.97 | 0.70 |
| 5.15 | 0.11 | 0.34 | 0.48 | 0.22 | 0.79 | 0.51 |
| 5.25 | 0.21 | 0.42 | 0.31 | 0.09 | 0.59 | 0.51 |
| 5.35 | 0.26 | 0.58 | 0.28 | 0.09 | 0.37 | 0.49 |
| 5.45 | 0.36 | 0.88 | 0.42 | 0.38 | 0.24 | 0.62 |
| 5.55 | 0.78 | 1.23 | 0.58 | 0.83 | 0.24 | 0.87 |
| 5.65 | 1.45 | 1.43 | 0.63 | 1.24 | 0.34 | 1.19 |
| 5.75 | 1.87 | 1.68 | 0.64 | 1.50 | 0.52 | 1.69 |
| 5.85 | 1.99 | 1.82 | 0.71 | 1.67 | 0.78 | 2.21 |
| 5.95 | 2.23 | 1.54 | 0.91 | 1.99 | 1.00 | 2.73 |

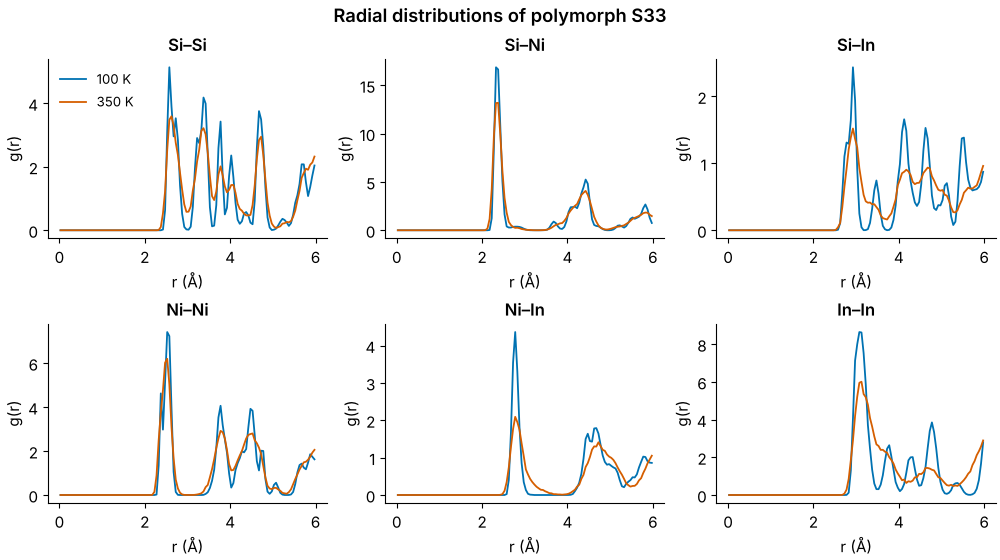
The radial distribution of each pair of elements in polymorph S33, at 100 and 350 K.

The number of neighbours is the integral of 4πr²ρ g(r) out to the minimum after the first peak, on the finer steps. A peak under 0.8 doesn't count, and a pair is left out unless g(r), smoothed, then falls to under 1 and under 0.6 of the peak within the range gathered.

| T (K) | Pair | Peak (Å) | Height | Minimum (Å) | Of the second round the first | Of the first round the second |
| --- | --- | --- | --- | --- | --- | --- |
| 100 | Si–Si | 2.58 | 5.1 | 3.00 | 2.67 | 2.67 |
| 200 | Si–Si | 2.58 | 4.2 | 3.00 | 2.66 | 2.66 |
| 300 | Si–Si | 2.62 | 3.8 | 3.00 | 2.66 | 2.66 |
| 350 | Si–Si | 2.62 | 3.6 | 3.05 | 2.73 | 2.73 |
| 100 | Si–Ni | 2.33 | 16.9 | 3.30 | 5.67 | 5.67 |
| 200 | Si–Ni | 2.38 | 14.6 | 3.35 | 5.67 | 5.67 |
| 300 | Si–Ni | 2.38 | 12.9 | 3.30 | 5.67 | 5.67 |
| 350 | Si–Ni | 2.38 | 13.2 | 3.30 | 5.67 | 5.67 |
| 100 | Si–In | 2.93 | 2.4 | 3.25 | 1.00 | 1.50 |
| 200 | Si–In | 2.93 | 1.8 | 3.25 | 1.00 | 1.50 |
| 300 | Si–In | 2.93 | 1.6 | 3.75 | 1.33 | 2.00 |
| 350 | Si–In | 2.93 | 1.5 | 3.70 | 1.34 | 2.00 |
| 100 | Ni–Ni | 2.53 | 7.4 | 2.95 | 3.33 | 3.33 |
| 200 | Ni–Ni | 2.53 | 6.5 | 3.05 | 3.33 | 3.33 |
| 300 | Ni–Ni | 2.53 | 6.0 | 3.10 | 3.33 | 3.33 |
| 350 | Ni–Ni | 2.53 | 6.2 | 3.05 | 3.33 | 3.33 |
| 100 | Ni–In | 2.78 | 4.4 | 3.35 | 1.33 | 2.00 |
| 200 | Ni–In | 2.78 | 3.2 | 3.60 | 1.33 | 2.00 |
| 300 | Ni–In | 2.78 | 2.6 | 3.75 | 1.33 | 2.00 |
| 350 | Ni–In | 2.78 | 2.1 | 3.90 | 1.33 | 2.00 |
| 100 | In–In | 3.08 | 8.6 | 3.55 | 6.06 | 6.06 |
| 200 | In–In | 3.08 | 8.1 | 3.55 | 6.11 | 6.11 |
| 300 | In–In | 3.08 | 7.5 | 4.05 | 7.96 | 7.96 |
| 350 | In–In | 3.12 | 6.0 | 4.25 | 9.17 | 9.17 |

### Vibrational spectra

Each element's spectrum is the power of the Fourier transform of its velocities, in overlapping windows of 4 ps, with the frequencies corrected for the time step. For comparison the 1152 harmonic modes of the same box were found at 0 K by finite displacements, up to 13.7 THz, and none is imaginary beyond 0.3i THz. The difference between the two is from expansion and anharmonic motion.

The spectrum of Si in 1/THz, smoothed by a Gaussian of σ = 0.15 THz, up to 15.6 THz and without the empty rows:

| THz | Harmonic | 100 K | 200 K | 300 K | 350 K |
| --- | --- | --- | --- | --- | --- |
| 0.12 | 0.004 | 0.001 | 0.001 | 0.003 | 0.002 |
| 0.38 | 0.001 | 0.006 | 0.001 | 0.004 | 0.002 |
| 0.62 | 0.000 | 0.009 | 0.002 | 0.002 | 0.002 |
| 0.88 | 0.001 | 0.005 | 0.003 | 0.003 | 0.003 |
| 1.12 | 0.005 | 0.005 | 0.006 | 0.006 | 0.006 |
| 1.38 | 0.007 | 0.008 | 0.008 | 0.009 | 0.008 |
| 1.62 | 0.009 | 0.010 | 0.010 | 0.011 | 0.010 |
| 1.88 | 0.017 | 0.013 | 0.013 | 0.013 | 0.014 |
| 2.12 | 0.019 | 0.019 | 0.017 | 0.017 | 0.017 |
| 2.38 | 0.016 | 0.024 | 0.021 | 0.022 | 0.020 |
| 2.62 | 0.022 | 0.025 | 0.025 | 0.027 | 0.025 |
| 2.88 | 0.029 | 0.029 | 0.033 | 0.035 | 0.033 |
| 3.12 | 0.033 | 0.035 | 0.039 | 0.041 | 0.042 |
| 3.38 | 0.034 | 0.043 | 0.043 | 0.045 | 0.045 |
| 3.62 | 0.043 | 0.049 | 0.042 | 0.044 | 0.043 |
| 3.88 | 0.040 | 0.045 | 0.036 | 0.038 | 0.036 |
| 4.12 | 0.032 | 0.035 | 0.032 | 0.034 | 0.032 |
| 4.38 | 0.025 | 0.033 | 0.037 | 0.038 | 0.034 |
| 4.62 | 0.027 | 0.042 | 0.045 | 0.046 | 0.044 |
| 4.88 | 0.045 | 0.052 | 0.048 | 0.049 | 0.054 |
| 5.12 | 0.061 | 0.047 | 0.043 | 0.044 | 0.055 |
| 5.38 | 0.037 | 0.041 | 0.046 | 0.049 | 0.059 |
| 5.62 | 0.024 | 0.063 | 0.071 | 0.071 | 0.081 |
| 5.88 | 0.088 | 0.091 | 0.094 | 0.095 | 0.103 |
| 6.12 | 0.111 | 0.103 | 0.105 | 0.108 | 0.114 |
| 6.38 | 0.115 | 0.105 | 0.110 | 0.111 | 0.120 |
| 6.62 | 0.127 | 0.103 | 0.112 | 0.108 | 0.118 |
| 6.88 | 0.118 | 0.101 | 0.113 | 0.104 | 0.110 |
| 7.12 | 0.119 | 0.099 | 0.109 | 0.103 | 0.104 |
| 7.38 | 0.085 | 0.102 | 0.099 | 0.103 | 0.109 |
| 7.62 | 0.103 | 0.098 | 0.097 | 0.107 | 0.125 |
| 7.88 | 0.123 | 0.107 | 0.119 | 0.117 | 0.141 |
| 8.12 | 0.132 | 0.134 | 0.142 | 0.133 | 0.140 |
| 8.38 | 0.152 | 0.138 | 0.144 | 0.137 | 0.127 |
| 8.62 | 0.125 | 0.130 | 0.133 | 0.127 | 0.121 |
| 8.88 | 0.138 | 0.121 | 0.121 | 0.123 | 0.135 |
| 9.12 | 0.137 | 0.114 | 0.125 | 0.135 | 0.149 |
| 9.38 | 0.154 | 0.129 | 0.141 | 0.146 | 0.147 |
| 9.62 | 0.140 | 0.144 | 0.150 | 0.145 | 0.139 |
| 9.88 | 0.169 | 0.149 | 0.151 | 0.138 | 0.119 |
| 10.12 | 0.162 | 0.138 | 0.131 | 0.119 | 0.093 |
| 10.38 | 0.035 | 0.105 | 0.104 | 0.115 | 0.092 |
| 10.62 | 0.013 | 0.120 | 0.138 | 0.166 | 0.127 |
| 10.88 | 0.070 | 0.232 | 0.214 | 0.209 | 0.163 |
| 11.12 | 0.238 | 0.260 | 0.196 | 0.167 | 0.158 |
| 11.38 | 0.309 | 0.145 | 0.108 | 0.097 | 0.115 |
| 11.62 | 0.140 | 0.059 | 0.061 | 0.063 | 0.075 |
| 11.88 | 0.032 | 0.048 | 0.054 | 0.055 | 0.056 |
| 12.12 | 0.051 | 0.059 | 0.059 | 0.056 | 0.052 |
| 12.38 | 0.078 | 0.067 | 0.062 | 0.056 | 0.054 |
| 12.62 | 0.113 | 0.060 | 0.057 | 0.052 | 0.053 |
| 12.88 | 0.043 | 0.040 | 0.042 | 0.041 | 0.045 |
| 13.12 | 0.027 | 0.021 | 0.025 | 0.028 | 0.032 |
| 13.38 | 0.010 | 0.010 | 0.014 | 0.017 | 0.020 |
| 13.62 | 0.006 | 0.005 | 0.008 | 0.011 | 0.012 |
| 13.88 | 0.002 | 0.003 | 0.005 | 0.008 | 0.008 |
| 14.12 | 0.000 | 0.002 | 0.004 | 0.006 | 0.006 |
| 14.38 | 0.000 | 0.001 | 0.003 | 0.004 | 0.005 |
| 14.62 | 0.000 | 0.001 | 0.002 | 0.004 | 0.004 |
| 14.88 | 0.000 | 0.001 | 0.002 | 0.003 | 0.004 |
| 15.12 | 0.000 | 0.001 | 0.002 | 0.003 | 0.003 |
| 15.38 | 0.000 | 0.001 | 0.002 | 0.002 | 0.003 |
| 15.62 | 0.000 | 0.001 | 0.002 | 0.002 | 0.003 |

The spectrum of Ni in 1/THz, smoothed by a Gaussian of σ = 0.15 THz, up to 15.6 THz and without the empty rows:

| THz | Harmonic | 100 K | 200 K | 300 K | 350 K |
| --- | --- | --- | --- | --- | --- |
| 0.12 | 0.009 | 0.002 | 0.001 | 0.005 | 0.005 |
| 0.38 | 0.002 | 0.012 | 0.002 | 0.007 | 0.004 |
| 0.62 | 0.001 | 0.018 | 0.004 | 0.005 | 0.004 |
| 0.88 | 0.004 | 0.012 | 0.008 | 0.007 | 0.009 |
| 1.12 | 0.014 | 0.013 | 0.016 | 0.016 | 0.016 |
| 1.38 | 0.021 | 0.023 | 0.025 | 0.026 | 0.023 |
| 1.62 | 0.033 | 0.038 | 0.037 | 0.038 | 0.036 |
| 1.88 | 0.079 | 0.058 | 0.057 | 0.054 | 0.058 |
| 2.12 | 0.094 | 0.078 | 0.075 | 0.072 | 0.076 |
| 2.38 | 0.063 | 0.088 | 0.083 | 0.085 | 0.083 |
| 2.62 | 0.069 | 0.091 | 0.100 | 0.105 | 0.095 |
| 2.88 | 0.103 | 0.107 | 0.127 | 0.133 | 0.124 |
| 3.12 | 0.129 | 0.139 | 0.153 | 0.156 | 0.165 |
| 3.38 | 0.163 | 0.178 | 0.180 | 0.180 | 0.196 |
| 3.62 | 0.215 | 0.212 | 0.189 | 0.189 | 0.198 |
| 3.88 | 0.200 | 0.207 | 0.173 | 0.176 | 0.169 |
| 4.12 | 0.168 | 0.169 | 0.159 | 0.162 | 0.138 |
| 4.38 | 0.117 | 0.148 | 0.164 | 0.159 | 0.136 |
| 4.62 | 0.132 | 0.155 | 0.167 | 0.166 | 0.152 |
| 4.88 | 0.155 | 0.167 | 0.158 | 0.162 | 0.157 |
| 5.12 | 0.171 | 0.149 | 0.137 | 0.140 | 0.135 |
| 5.38 | 0.126 | 0.123 | 0.125 | 0.128 | 0.114 |
| 5.62 | 0.061 | 0.138 | 0.141 | 0.137 | 0.131 |
| 5.88 | 0.159 | 0.158 | 0.143 | 0.142 | 0.148 |
| 6.12 | 0.164 | 0.143 | 0.125 | 0.130 | 0.135 |
| 6.38 | 0.112 | 0.118 | 0.114 | 0.115 | 0.121 |
| 6.62 | 0.111 | 0.102 | 0.114 | 0.108 | 0.121 |
| 6.88 | 0.109 | 0.098 | 0.118 | 0.107 | 0.119 |
| 7.12 | 0.111 | 0.098 | 0.115 | 0.108 | 0.111 |
| 7.38 | 0.104 | 0.104 | 0.103 | 0.106 | 0.106 |
| 7.62 | 0.122 | 0.092 | 0.081 | 0.086 | 0.092 |
| 7.88 | 0.097 | 0.065 | 0.062 | 0.063 | 0.076 |
| 8.12 | 0.063 | 0.056 | 0.059 | 0.058 | 0.067 |
| 8.38 | 0.076 | 0.054 | 0.056 | 0.056 | 0.056 |
| 8.62 | 0.043 | 0.048 | 0.048 | 0.047 | 0.045 |
| 8.88 | 0.051 | 0.041 | 0.042 | 0.042 | 0.043 |
| 9.12 | 0.038 | 0.037 | 0.043 | 0.043 | 0.044 |
| 9.38 | 0.040 | 0.037 | 0.044 | 0.045 | 0.043 |
| 9.62 | 0.038 | 0.040 | 0.048 | 0.044 | 0.043 |
| 9.88 | 0.039 | 0.042 | 0.049 | 0.041 | 0.040 |
| 10.12 | 0.057 | 0.039 | 0.042 | 0.041 | 0.033 |
| 10.38 | 0.025 | 0.040 | 0.038 | 0.042 | 0.032 |
| 10.62 | 0.011 | 0.039 | 0.037 | 0.042 | 0.038 |
| 10.88 | 0.033 | 0.044 | 0.042 | 0.041 | 0.041 |
| 11.12 | 0.054 | 0.043 | 0.037 | 0.032 | 0.037 |
| 11.38 | 0.057 | 0.025 | 0.026 | 0.022 | 0.029 |
| 11.62 | 0.030 | 0.014 | 0.022 | 0.017 | 0.025 |
| 11.88 | 0.006 | 0.012 | 0.017 | 0.014 | 0.021 |
| 12.12 | 0.016 | 0.013 | 0.014 | 0.013 | 0.016 |
| 12.38 | 0.022 | 0.015 | 0.015 | 0.014 | 0.014 |
| 12.62 | 0.024 | 0.016 | 0.015 | 0.014 | 0.014 |
| 12.88 | 0.013 | 0.014 | 0.013 | 0.012 | 0.014 |
| 13.12 | 0.020 | 0.009 | 0.009 | 0.009 | 0.012 |
| 13.38 | 0.010 | 0.005 | 0.006 | 0.006 | 0.008 |
| 13.62 | 0.007 | 0.002 | 0.003 | 0.004 | 0.005 |
| 13.88 | 0.002 | 0.001 | 0.002 | 0.002 | 0.003 |
| 14.12 | 0.000 | 0.001 | 0.001 | 0.002 | 0.002 |
| 14.38 | 0.000 | 0.000 | 0.001 | 0.001 | 0.002 |
| 14.62 | 0.000 | 0.000 | 0.001 | 0.001 | 0.001 |
| 14.88 | 0.000 | 0.000 | 0.001 | 0.001 | 0.001 |
| 15.12 | 0.000 | 0.000 | 0.001 | 0.001 | 0.001 |
| 15.38 | 0.000 | 0.000 | 0.000 | 0.001 | 0.001 |
| 15.62 | 0.000 | 0.000 | 0.000 | 0.001 | 0.001 |

The spectrum of In in 1/THz, smoothed by a Gaussian of σ = 0.15 THz, up to 15.6 THz and without the empty rows:

| THz | Harmonic | 100 K | 200 K | 300 K | 350 K |
| --- | --- | --- | --- | --- | --- |
| 0.12 | 0.023 | 0.002 | 0.002 | 0.007 | 0.024 |
| 0.38 | 0.055 | 0.016 | 0.011 | 0.017 | 0.051 |
| 0.62 | 0.145 | 0.048 | 0.065 | 0.060 | 0.110 |
| 0.88 | 0.184 | 0.117 | 0.157 | 0.148 | 0.192 |
| 1.12 | 0.180 | 0.196 | 0.210 | 0.215 | 0.275 |
| 1.38 | 0.265 | 0.222 | 0.229 | 0.258 | 0.333 |
| 1.62 | 0.316 | 0.263 | 0.280 | 0.321 | 0.322 |
| 1.88 | 0.290 | 0.291 | 0.296 | 0.313 | 0.286 |
| 2.12 | 0.217 | 0.271 | 0.263 | 0.263 | 0.280 |
| 2.38 | 0.294 | 0.265 | 0.268 | 0.270 | 0.287 |
| 2.62 | 0.339 | 0.262 | 0.285 | 0.277 | 0.295 |
| 2.88 | 0.340 | 0.266 | 0.284 | 0.275 | 0.303 |
| 3.12 | 0.376 | 0.274 | 0.266 | 0.261 | 0.291 |
| 3.38 | 0.290 | 0.265 | 0.251 | 0.245 | 0.245 |
| 3.62 | 0.239 | 0.261 | 0.254 | 0.255 | 0.188 |
| 3.88 | 0.228 | 0.279 | 0.249 | 0.244 | 0.142 |
| 4.12 | 0.104 | 0.257 | 0.215 | 0.184 | 0.105 |
| 4.38 | 0.029 | 0.175 | 0.148 | 0.113 | 0.070 |
| 4.62 | 0.007 | 0.088 | 0.077 | 0.065 | 0.042 |
| 4.88 | 0.006 | 0.038 | 0.037 | 0.038 | 0.025 |
| 5.12 | 0.004 | 0.021 | 0.022 | 0.025 | 0.018 |
| 5.38 | 0.005 | 0.016 | 0.018 | 0.021 | 0.014 |
| 5.62 | 0.003 | 0.015 | 0.016 | 0.018 | 0.013 |
| 5.88 | 0.007 | 0.014 | 0.014 | 0.016 | 0.012 |
| 6.12 | 0.007 | 0.012 | 0.012 | 0.014 | 0.011 |
| 6.38 | 0.006 | 0.010 | 0.011 | 0.013 | 0.010 |
| 6.62 | 0.007 | 0.009 | 0.011 | 0.011 | 0.008 |
| 6.88 | 0.006 | 0.008 | 0.010 | 0.009 | 0.006 |
| 7.12 | 0.005 | 0.007 | 0.008 | 0.007 | 0.005 |
| 7.38 | 0.003 | 0.006 | 0.006 | 0.006 | 0.004 |
| 7.62 | 0.002 | 0.004 | 0.004 | 0.004 | 0.003 |
| 7.88 | 0.001 | 0.003 | 0.003 | 0.003 | 0.002 |
| 8.12 | 0.001 | 0.002 | 0.002 | 0.002 | 0.002 |
| 8.38 | 0.001 | 0.001 | 0.002 | 0.002 | 0.001 |
| 8.62 | 0.000 | 0.001 | 0.001 | 0.001 | 0.001 |
| 8.88 | 0.000 | 0.001 | 0.001 | 0.001 | 0.001 |
| 9.12 | 0.000 | 0.001 | 0.001 | 0.001 | 0.001 |
| 9.38 | 0.001 | 0.001 | 0.001 | 0.001 | 0.001 |
| 9.62 | 0.001 | 0.001 | 0.001 | 0.001 | 0.001 |
| 9.88 | 0.001 | 0.001 | 0.001 | 0.001 | 0.001 |
| 10.12 | 0.001 | 0.001 | 0.001 | 0.001 | 0.000 |
| 10.38 | 0.000 | 0.000 | 0.001 | 0.001 | 0.000 |
| 10.62 | 0.000 | 0.001 | 0.001 | 0.001 | 0.000 |
| 10.88 | 0.000 | 0.001 | 0.001 | 0.001 | 0.000 |
| 11.12 | 0.001 | 0.001 | 0.001 | 0.001 | 0.000 |
| 11.38 | 0.001 | 0.001 | 0.000 | 0.000 | 0.000 |

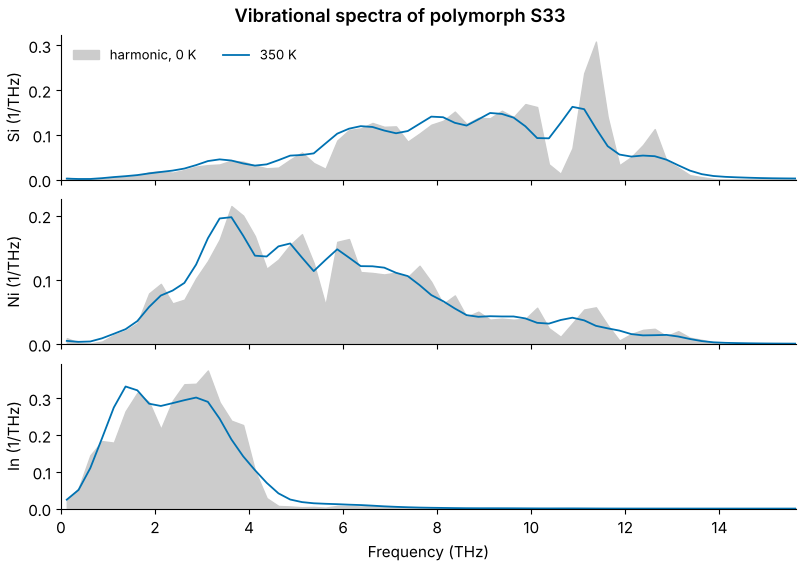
Each element's vibrational spectrum in polymorph S33, from its velocities at 350 K, over the harmonic spectrum of the same box at 0 K (grey). Each curve has an area of 1.

Each element's mean frequency is the first moment of its spectrum before smoothing, from 0.2 THz to a quarter above the highest harmonic mode. Broad tails count in it, so it can rise while the peaks fall. The table has it in THz, with the error from the scatter between parts of the run, and its change from the harmonic one.

| Element | Harmonic | 100 K | 200 K | 300 K | 350 K |
| --- | --- | --- | --- | --- | --- |
| Si | 8.61 | 8.49 ± 0.02 (−1.4%) | 8.47 ± 0.01 (−1.6%) | 8.44 ± 0.01 (−2.0%) | 8.37 ± 0.03 (−2.8%) |
| Ni | 5.83 | 5.61 ± 0.01 (−3.8%) | 5.69 ± 0.06 (−2.3%) | 5.64 ± 0.02 (−3.2%) | 5.73 ± 0.03 (−1.7%) |
| In | 2.47 | 2.85 ± 0.01 (+15.4%) | 2.78 ± 0.03 (+12.5%) | 2.73 ± 0.01 (+10.6%) | 2.46 ± 0.03 (−0.3%) |
